# Simulated properties of V2CrGeF20, polymorph F1

The nominal charges in V2CrGeF20 are V +5, Cr +6, Ge +4 and F -1. A structure search gave the polymorphs and their orderings their names. “The learned potential” is the interatomic potential of that search. Our DFT code, like VASP, is a plane-wave DFT code. These logs supplement a report on the compound, whose other calculations supply the inputs that aren't derived here.

F1-1, one ordering of polymorph F1, as relaxed in r²SCAN+rVV10 with no U, in fractional coordinates:
P1; a 5.353, b 9.311, c 14.065, α 106.7, β 93.9, γ 105.5
V 0.677 0.040 0.727
V 0.702 0.045 0.110
V 0.393 0.484 0.754
V 0.205 0.996 0.286
Cr 0.469 0.496 0.106
Cr 0.408 0.582 0.433
Ge 0.045 0.815 0.577
Ge 0.943 0.518 0.943
F 0.579 0.856 0.029
F 0.230 0.589 0.044
F 0.744 0.596 0.037
F 0.931 0.112 0.043
F 0.466 0.114 0.068
F 0.856 0.339 0.965
F 0.212 0.660 0.541
F 0.499 0.771 0.435
F 0.127 0.519 0.349
F 0.724 0.657 0.538
F 0.874 0.967 0.614
F 0.588 0.517 0.345
F 0.375 0.353 0.993
F 0.480 0.095 0.810
F 0.223 0.413 0.161
F 0.748 0.201 0.686
F 0.558 0.679 0.190
F 0.953 0.092 0.811
F 0.693 0.430 0.157
F 0.057 0.800 0.697
F 0.647 0.437 0.844
F 0.816 0.197 0.223
F 0.448 0.956 0.192
F 0.138 0.437 0.848
F 0.026 0.693 0.918
F 0.947 0.956 0.166
F 0.799 0.328 0.435
F 0.798 0.287 0.523
F 0.033 0.829 0.458
F 0.348 0.428 0.478
F 0.580 0.843 0.715
F 0.369 0.969 0.615
F 0.102 0.793 0.253
F 0.498 0.665 0.845
F 0.965 0.031 0.355
F 0.626 0.515 0.681
F 0.312 0.185 0.277
F 0.289 0.281 0.706
F 0.437 0.028 0.385
F 0.152 0.516 0.687
V has 6 F at 1.69–2.03 Å; Cr has 6 F at 1.69–2.01 Å; Ge has 6 F at 1.72–1.87 Å.
By those neighbours, the V polyhedra share corners with one another and form isolated groups and chains; no two Cr share an anion; no two Ge share an anion. All the bonds between cations and anions together form isolated groups and chains.

F1-10, an ordering of polymorph F1, as relaxed in r²SCAN+rVV10 with no U, in fractional coordinates:
P1; a 5.346, b 9.315, c 14.091, α 107.2, β 94.6, γ 104.7
V 0.678 0.043 0.726
V 0.471 0.491 0.108
V 0.689 0.041 0.114
V 0.390 0.489 0.754
Cr 0.203 0.996 0.285
Cr 0.407 0.579 0.432
Ge 0.045 0.816 0.576
Ge 0.945 0.521 0.944
F 0.574 0.852 0.031
F 0.236 0.588 0.045
F 0.744 0.594 0.040
F 0.906 0.110 0.044
F 0.444 0.108 0.074
F 0.863 0.341 0.963
F 0.217 0.661 0.540
F 0.496 0.766 0.432
F 0.124 0.514 0.348
F 0.727 0.656 0.536
F 0.871 0.967 0.611
F 0.584 0.507 0.344
F 0.378 0.347 0.991
F 0.485 0.099 0.810
F 0.222 0.409 0.160
F 0.742 0.203 0.684
F 0.561 0.677 0.195
F 0.961 0.099 0.808
F 0.706 0.427 0.156
F 0.063 0.803 0.696
F 0.648 0.443 0.844
F 0.815 0.198 0.225
F 0.459 0.954 0.197
F 0.140 0.444 0.848
F 0.024 0.700 0.925
F 0.948 0.955 0.167
F 0.801 0.322 0.433
F 0.799 0.284 0.523
F 0.028 0.825 0.455
F 0.350 0.427 0.478
F 0.589 0.847 0.715
F 0.367 0.970 0.614
F 0.105 0.797 0.253
F 0.494 0.671 0.844
F 0.972 0.035 0.358
F 0.622 0.519 0.681
F 0.308 0.179 0.276
F 0.288 0.286 0.706
F 0.431 0.028 0.387
F 0.146 0.519 0.685
V has 6 F at 1.69–2.03 Å; Cr has 6 F at 1.69–1.99 Å; Ge has 6 F at 1.72–1.87 Å.
By those neighbours, no two V share an anion; no two Cr share an anion; no two Ge share an anion. All the bonds between cations and anions together form isolated groups and chains.

A calculation below may use another cell or other axes, or relax the structure again.

## Magnetism of V2CrGeF20, polymorph F1

The report has this polymorph's magnetic study, which fixed its Hubbard U as follows.

Our DFT code, linear response in r²SCAN+U, polymorph F1, in a first state, with U in = Cr 4.0 eV, cell repeated 2×1×1
Crystal: 96 atoms, lattice volume = 1277.144 Å³
Cr (atom 44 and its equivalents): n₀ = 3.8633, χ₀ = -0.4647 eV⁻¹, χ = -0.1309 eV⁻¹, U = 5.489 eV
Cr (atom 45 and its equivalents): n₀ = 3.8634, χ₀ = -0.4637 eV⁻¹, χ = -0.1310 eV⁻¹, U = 5.480 eV

Our DFT code, linear response in r²SCAN+U, polymorph F1, in the lowest state of that study, with U in = Cr 5.48 eV, cell repeated 2×1×1
Crystal: 96 atoms, lattice volume = 1277.144 Å³
Cr (atom 44 and its equivalents): n₀ = 3.8314, χ₀ = -0.4546 eV⁻¹, χ = -0.1293 eV⁻¹, U = 5.534 eV
Cr (atom 45 and its equivalents): n₀ = 3.8314, χ₀ = -0.4540 eV⁻¹, χ = -0.1294 eV⁻¹, U = 5.528 eV

U by element, polymorph F1. The U used comes from the state before the last search, as the mean over that element's sites, and the last column is how far it moves when recalculated in that search's lowest state
element  U used (eV)  from             change (eV)
Cr       5.48         linear response  0.05

## Thermal expansion and heat capacity of polymorph F1

The phonons here are calculated in the learned interatomic potential that was used for the structure search.

Polymorph F1 is an ensemble of orderings. The values are for ordering F1-1 (P1, 48 atoms) and ordering F1-10 (P1, 48 atoms), which stand for 86% and 14% of its weight at 300 K, each for itself and for any uncalculated orderings that are assigned to it. Its values are their averages with those weights, scaled to add up to one, at every temperature, and a spread is their weighted standard deviation. Each is a periodic ordering, so disorder within a crystal isn't included.

### Ordering F1-1

The ordering (P1, 48 atoms) was taken from DFT and relaxed again in the learned potential, since phonons need a structure at rest in the forces that are used. Its volume went from 13.304 to 13.652 Å³ per atom, a change of 2.6%, and the furthest that an atom moved within the cell was 0.106 Å. The conventional cell is then a = 5.339, b = 9.450 and c = 14.229 Å, with α = 106.7°, β = 93.6° and γ = 105.4°.

The force constants come from moving each of the 48 atoms of the primitive cell by ±0.02 Å along three axes, in a supercell of 2976 atoms whose shortest repeat is 36.1 Å. On a mesh of 12×6×4 wave vectors, which avoids Γ, the frequencies reach 28.65 THz and average 10.26 THz. As interpolated, the lowest is imaginary, at 0.25i THz, and the 0.01% of the modes that are imaginary or under 0.1 THz are left out of every sum.

The softest interpolated modes were calculated again in supercells that hold their wave vectors, which are given in the conventional cell's reciprocal axes.

| q | Atoms in the supercell | Lowest mode as interpolated (THz) | Calculated directly (THz) |
| --- | --- | --- | --- |
| (−1/25, 6/25, −9/25) | 1200 | 0.26i | 0.30 |
| (0, 1/5, −1/5) | 240 | 0.23i | 0.19 |

### Ordering F1-10

The ordering (P1, 48 atoms) was taken from DFT and relaxed again in the learned potential, since phonons need a structure at rest in the forces that are used. Its volume went from 13.308 to 13.666 Å³ per atom, a change of 2.7%, and the furthest that an atom moved within the cell was 0.111 Å. The conventional cell is then a = 5.334, b = 9.485 and c = 14.210 Å, with α = 107.0°, β = 94.3° and γ = 104.7°.

The force constants come from moving each of the 48 atoms of the primitive cell by ±0.02 Å along three axes, in a supercell of 2976 atoms whose shortest repeat is 36.0 Å. On a mesh of 12×6×4 wave vectors, which avoids Γ, the frequencies reach 28.73 THz and average 10.27 THz. As interpolated, the lowest is imaginary, at 0.31i THz, and the 0.02% of the modes that are imaginary or under 0.1 THz are left out of every sum.

The softest interpolated modes were calculated again in supercells that hold their wave vectors, which are given in the conventional cell's reciprocal axes.

| q | Atoms in the supercell | Lowest mode as interpolated (THz) | Calculated directly (THz) |
| --- | --- | --- | --- |
| (−1/25, 6/25, −9/25) | 1200 | 0.32i | 0.31 |
| (0, 1/5, −1/5) | 240 | 0.28i | 0.19 |

The harmonic modes give the following.

| T (K) | Heat capacity at a fixed cell (J/(K mol of atoms)) | Vibrational entropy (J/(K mol of atoms)) |
| --- | --- | --- |
| 50 | 4.87 | 3.39 |
| 100 | 9.80 | 8.34 |
| 150 | 13.40 | 13.03 |
| 200 | 15.97 | 17.26 |
| 250 | 17.87 | 21.04 |
| 300 | 19.30 | 24.43 |
| 350 | 20.38 | 27.49 |
| 400 | 21.20 | 30.27 |
| 450 | 21.83 | 32.80 |
| 500 | 22.33 | 35.13 |
| 600 | 23.03 | 39.27 |
| 700 | 23.49 | 42.85 |
| 800 | 23.81 | 46.01 |
| 900 | 24.03 | 48.83 |
| 1000 | 24.20 | 51.37 |

As a test, six supercells were drawn from the harmonic phonons' own distribution of displacements, with zero-point motion. This is the rms force that the harmonic constants miss in them, as a share of the whole, at the first of 100, 300 and 600 K where it passes 40%. The test's supercell is smaller than the phonons', and has harmonic constants of its own. A large share need not shift an element's mean frequency much.

| T (K) | All atoms of ordering F1-1 | F | V | Cr | Ge |
| --- | --- | --- | --- | --- | --- |
| 300 | 41% | 48% | 29% | 27% | 24% |

| T (K) | All atoms of ordering F1-10 | F | V | Cr | Ge |
| --- | --- | --- | --- | --- | --- |
| 300 | 43% | 50% | 31% | 27% | 27% |

Ordering F1-1's thermal expansion couldn't be calculated. To first order, warming to 300 K would strain it by 1.6% in the mean and 3.2% along one direction, and that theory is used only up to 1.7% and 3%. On the 12×6×4 mesh that gives the expansion, which can miss softer modes between its points, its lowest interpolated branch reaches 0.25i THz, and so soft a branch can make the strains from warming far too large. Ordering F1-10's thermal expansion couldn't be calculated. To first order, warming to 300 K would strain it by 1.5% in the mean and 3.2% along one direction, and that theory is used only up to 1.7% and 3%. On the 12×6×4 mesh that gives the expansion, which can miss softer modes between its points, its lowest interpolated branch reaches 0.31i THz, and so soft a branch can make the strains from warming far too large. With the force constants interpolated between the supercell's own wave vectors, ordering F1-1 has imaginary modes down to 0.26i THz, which are left out of any sum that meets them. At q = (−1/25, 6/25, −9/25) in the conventional cell's reciprocal axes, interpolation gives 0.26i THz, and a supercell that holds that wave vector gives 0.30 THz. So that mode is an artefact of the interpolation. The potential has no spins, so magnetic order, its heat capacity and its coupling to the lattice are left out. With the force constants interpolated between the supercell's own wave vectors, ordering F1-10 has imaginary modes down to 0.32i THz, which are left out of any sum that meets them. At q = (−1/25, 6/25, −9/25) in the conventional cell's reciprocal axes, interpolation gives 0.32i THz, and a supercell that holds that wave vector gives 0.31 THz. So that mode is an artefact of the interpolation. False softness tends to overstate the atoms' thermal motion, and makes other values that hang on the lowest modes less sure. In ordering F1-1 41% of the rms force at 300 K isn't harmonic, so its values at that temperature and above are rough. In ordering F1-10 43% of the rms force at 300 K isn't harmonic, so its values at that temperature and above are rough. No separate long-range electric term is added to the phonons, so the splitting of longitudinal from transverse optical modes is missing at Γ and rough near it. Values above room temperature assume that the phase survives.

## Thermal conductivity of the lattice of polymorph F1

The phonons here are calculated in the learned interatomic potential that was used for the structure search.

Phonons carry heat in two ways. Each mode travels as a particle until it is scattered, which gives κ = Σ c·v·v·τ/V from its heat capacity c, group velocity v and lifetime τ. Where branches lie closer together than their widths, heat also passes between them like a wave. That second part, the coherence, comes from the terms of the Green–Kubo formula that join two different branches at one wave vector, each weighted by a Lorentzian of their difference in frequency with the sum of their widths. It is negligible in simple crystals, but its share grows with temperature, and it can dominate in large or soft cells. Both need the modes' widths, and so the cubic part of the energy.

Polymorph F1 is an ensemble of orderings. The values are for ordering F1-1 (P1, 48 atoms) and ordering F1-10 (P1, 48 atoms), which stand for 86% and 14% of its weight at 300 K, each for itself and for any uncalculated orderings that are assigned to it. Its values are their averages with those weights, scaled to add up to one, at every temperature, and a spread is their weighted standard deviation. Each is a periodic ordering, so disorder within a crystal isn't included.

### Ordering F1-1

The structure (48 atoms in the primitive cell) is at rest in the potential, and its harmonic constants come from a supercell of 2976 atoms.

#### How anharmonic it is

Six supercells were drawn at each temperature from the harmonic phonons' own distribution of displacements, with zero-point motion and without modes under 0.3 THz. The measure is the rms of the force that the harmonic constants miss, over the rms of the whole force. The test's supercell is smaller than the phonons', and has harmonic constants of its own. Perturbation theory is taken here to be rough where that passes 0.4.

| T (K) | All atoms | F | V | Cr | Ge |
| --- | --- | --- | --- | --- | --- |
| 100 | 0.259 | 0.294 | 0.212 | 0.199 | 0.211 |
| 300 | 0.405 | 0.478 | 0.288 | 0.267 | 0.236 |
| 600 | 0.583 | 0.645 | 0.483 | 0.382 | 0.345 |

#### Third-order force constants

Each atom of the primitive cell was moved by ±0.03 Å along each axis, together with each atom within 5.11 Å of it, in a supercell of 144 atoms. That took 70,920 supercells. From the force F on a third atom, Φ = −[F(+,+) − F(+,−) − F(−,+) + F(−,−)]/(4h²), where h is the step. The constants were kept for the 40,200 ordered sets of three atoms, the first in the primitive cell, that all lie within that range of one another. They should not depend on the order of the three, and averaging over the orders changed them by 0.19%. They should also sum to zero over any one atom, since moving the whole crystal costs nothing. The cut-off breaks that rule slightly, and restoring it changed them by 0.87%.

#### Widths

A mode decays into two others, or merges with one, at a rate given by the golden rule, and its width is that rate over 2π. The sum runs over a mesh of 84 wave vectors, of which 43 are distinct, with tetrahedra for the conservation of energy. Natural isotopes add a width that doesn't depend on temperature. Widths here are full widths in THz, and a lifetime is τ = 1/(2π × width). These are the optical modes at Γ. The rule fails for a mode that is wider than its frequency, and overstates the isotopes' width in a flat branch. No separate long-range electric term is added to the phonons, so the splitting of longitudinal from transverse optical modes is missing at Γ and rough near it.

| Mode | THz | Width at 100 K | 300 K | 600 K | From isotopes | Lifetime at 300 K (ps) |
| --- | --- | --- | --- | --- | --- | --- |
| 4 | 0.65 | 0.0437 | 0.1360 | 0.2731 | 0.0000 | 1.17 |
| 5 | 0.69 | 0.0514 | 0.1588 | 0.3186 | 0.0000 | 1.00 |
| 6 | 0.74 | 0.0716 | 0.2213 | 0.4441 | 0.0000 | 0.719 |
| 7 | 0.91 | 0.1004 | 0.3129 | 0.6283 | 0.0000 | 0.509 |
| 8 | 1.02 | 0.0430 | 0.1342 | 0.2699 | 0.0000 | 1.19 |
| 9 | 1.21 | 0.0813 | 0.2564 | 0.5155 | 0.0000 | 0.621 |
| 10 | 1.22 | 0.0848 | 0.2722 | 0.5486 | 0.0000 | 0.585 |
| 11 | 1.33 | 0.0499 | 0.1582 | 0.3185 | 0.0000 | 1.01 |
| 12 | 1.40 | 0.0723 | 0.2278 | 0.4581 | 0.0000 | 0.699 |
| 13 | 1.43 | 0.0682 | 0.2134 | 0.4289 | 0.0000 | 0.746 |
| 14 | 1.47 | 0.0583 | 0.1947 | 0.3945 | 0.0000 | 0.817 |
| 15 | 1.70 | 0.0698 | 0.2180 | 0.4382 | 0.0001 | 0.730 |
| 16 | 1.80 | 0.0769 | 0.2417 | 0.4861 | 0.0000 | 0.658 |
| 17 | 1.85 | 0.0624 | 0.2082 | 0.4220 | 0.0000 | 0.765 |
| 18 | 1.97 | 0.1551 | 0.4791 | 0.9615 | 0.0000 | 0.332 |
| 19 | 2.06 | 0.0750 | 0.2357 | 0.4746 | 0.0000 | 0.675 |
| 20 | 2.12 | 0.1266 | 0.3922 | 0.7877 | 0.0000 | 0.406 |
| 21 | 2.22 | 0.0791 | 0.2482 | 0.4995 | 0.0000 | 0.641 |
| 22 | 2.35 | 0.1104 | 0.3471 | 0.6985 | 0.0000 | 0.458 |
| 23 | 2.45 | 0.1131 | 0.3532 | 0.7108 | 0.0000 | 0.451 |
| 24 | 2.48 | 0.1193 | 0.3714 | 0.7466 | 0.0000 | 0.429 |
| 25 | 2.64 | 0.1026 | 0.3168 | 0.6363 | 0.0000 | 0.502 |
| 26 | 2.69 | 0.0702 | 0.2242 | 0.4529 | 0.0000 | 0.710 |
| 27 | 2.74 | 0.1517 | 0.4661 | 0.9355 | 0.0000 | 0.341 |
| 28 | 2.82 | 0.0849 | 0.2729 | 0.5515 | 0.0001 | 0.583 |
| 29 | 3.04 | 0.0920 | 0.2933 | 0.5922 | 0.0000 | 0.543 |
| 30 | 3.09 | 0.2036 | 0.6164 | 1.2353 | 0.0000 | 0.258 |
| 31 | 3.38 | 0.1041 | 0.3888 | 0.8119 | 0.0000 | 0.409 |
| 32 | 3.62 | 0.0960 | 0.3127 | 0.6343 | 0.0000 | 0.509 |
| 33 | 3.79 | 0.1390 | 0.4415 | 0.8955 | 0.0000 | 0.360 |
| 34 | 3.92 | 0.1409 | 0.4387 | 0.8842 | 0.0000 | 0.363 |
| 35 | 4.08 | 0.0981 | 0.3080 | 0.6227 | 0.0000 | 0.517 |
| 36 | 4.37 | 0.0968 | 0.3077 | 0.6223 | 0.0000 | 0.517 |
| 37 | 4.61 | 0.1049 | 0.4352 | 0.9133 | 0.0000 | 0.366 |
| 38 | 4.82 | 0.1007 | 0.3656 | 0.7552 | 0.0000 | 0.435 |
| 39 | 4.88 | 0.0830 | 0.2645 | 0.5388 | 0.0002 | 0.601 |
| 40 | 4.97 | 0.0982 | 0.3451 | 0.7097 | 0.0000 | 0.461 |
| 41 | 5.00 | 0.0439 | 0.1689 | 0.3529 | 0.0013 | 0.935 |
| 42 | 5.03 | 0.0746 | 0.2773 | 0.5736 | 0.0002 | 0.573 |
| 43 | 5.09 | 0.0768 | 0.2690 | 0.5564 | 0.0001 | 0.592 |
| 44 | 5.18 | 0.0617 | 0.2113 | 0.4378 | 0.0003 | 0.752 |
| 45 | 5.28 | 0.0725 | 0.2432 | 0.5008 | 0.0002 | 0.654 |
| 46 | 5.49 | 0.0742 | 0.2697 | 0.5579 | 0.0000 | 0.590 |
| 47 | 5.54 | 0.0641 | 0.2306 | 0.4774 | 0.0005 | 0.689 |
| 48 | 5.70 | 0.0479 | 0.1885 | 0.3953 | 0.0000 | 0.844 |
| 49 | 5.73 | 0.0626 | 0.2514 | 0.5314 | 0.0000 | 0.633 |
| 50 | 5.81 | 0.0500 | 0.1799 | 0.3728 | 0.0000 | 0.885 |
| 51 | 5.86 | 0.0938 | 0.4074 | 0.8662 | 0.0000 | 0.391 |
| 52 | 5.95 | 0.0655 | 0.2491 | 0.5219 | 0.0000 | 0.639 |
| 53 | 6.05 | 0.0541 | 0.1839 | 0.3785 | 0.0001 | 0.865 |
| 54 | 6.14 | 0.0679 | 0.2403 | 0.4985 | 0.0011 | 0.659 |
| 55 | 6.19 | 0.0737 | 0.2440 | 0.5004 | 0.0014 | 0.649 |
| 56 | 6.19 | 0.0972 | 0.3176 | 0.6562 | 0.0002 | 0.501 |
| 57 | 6.25 | 0.0922 | 0.3222 | 0.6683 | 0.0002 | 0.494 |
| 58 | 6.58 | 0.0734 | 0.2466 | 0.5046 | 0.0001 | 0.645 |
| 59 | 6.65 | 0.0464 | 0.1529 | 0.3124 | 0.0014 | 1.03 |
| 60 | 6.79 | 0.0618 | 0.2859 | 0.6140 | 0.0003 | 0.556 |
| 61 | 6.82 | 0.0588 | 0.2182 | 0.4553 | 0.0010 | 0.726 |
| 62 | 6.88 | 0.0561 | 0.1872 | 0.3843 | 0.0004 | 0.848 |
| 63 | 7.06 | 0.0816 | 0.2554 | 0.5191 | 0.0000 | 0.623 |
| 64 | 7.20 | 0.0429 | 0.1415 | 0.2907 | 0.0001 | 1.12 |
| 65 | 7.27 | 0.0990 | 0.3298 | 0.6816 | 0.0000 | 0.483 |
| 66 | 7.34 | 0.0505 | 0.1778 | 0.3675 | 0.0003 | 0.894 |
| 67 | 7.77 | 0.0635 | 0.1899 | 0.3842 | 0.0001 | 0.838 |
| 68 | 7.90 | 0.0589 | 0.1862 | 0.3808 | 0.0001 | 0.854 |
| 69 | 8.02 | 0.0507 | 0.1499 | 0.3032 | 0.0000 | 1.06 |
| 70 | 8.26 | 0.0915 | 0.2636 | 0.5322 | 0.0019 | 0.599 |
| 71 | 8.31 | 0.0868 | 0.2463 | 0.4959 | 0.0024 | 0.640 |
| 72 | 8.35 | 0.0791 | 0.2537 | 0.5185 | 0.0027 | 0.621 |
| 73 | 8.36 | 0.0676 | 0.2376 | 0.4893 | 0.0003 | 0.669 |
| 74 | 8.64 | 0.0818 | 0.2514 | 0.5140 | 0.0009 | 0.631 |
| 75 | 8.70 | 0.0693 | 0.2236 | 0.4675 | 0.0005 | 0.710 |
| 76 | 8.73 | 0.0990 | 0.3135 | 0.6569 | 0.0014 | 0.505 |
| 77 | 8.91 | 0.0921 | 0.2520 | 0.5046 | 0.0000 | 0.632 |
| 78 | 9.05 | 0.0563 | 0.1558 | 0.3116 | 0.0045 | 0.993 |
| 79 | 9.12 | 0.0710 | 0.2037 | 0.4106 | 0.0001 | 0.781 |
| 80 | 9.16 | 0.0758 | 0.1969 | 0.3905 | 0.0000 | 0.808 |
| 81 | 9.17 | 0.0653 | 0.1783 | 0.3571 | 0.0001 | 0.892 |
| 82 | 9.26 | 0.0450 | 0.1135 | 0.2233 | 0.0000 | 1.40 |
| 83 | 9.29 | 0.0645 | 0.1680 | 0.3330 | 0.0001 | 0.947 |
| 84 | 9.33 | 0.0676 | 0.1746 | 0.3456 | 0.0000 | 0.911 |
| 85 | 9.41 | 0.0776 | 0.1960 | 0.3859 | 0.0001 | 0.812 |
| 86 | 9.63 | 0.1203 | 0.3063 | 0.6054 | 0.0002 | 0.519 |
| 87 | 9.76 | 0.1612 | 0.4155 | 0.8222 | 0.0002 | 0.383 |
| 88 | 9.79 | 0.1936 | 0.4768 | 0.9362 | 0.0003 | 0.334 |
| 89 | 10.11 | 0.0899 | 0.2532 | 0.5109 | 0.0001 | 0.628 |
| 90 | 10.15 | 0.0681 | 0.1976 | 0.3994 | 0.0005 | 0.803 |
| 91 | 10.24 | 0.0800 | 0.2097 | 0.4189 | 0.0007 | 0.756 |
| 92 | 10.30 | 0.0913 | 0.2659 | 0.5420 | 0.0000 | 0.599 |
| 93 | 10.46 | 0.0934 | 0.2853 | 0.5903 | 0.0087 | 0.541 |
| 94 | 10.47 | 0.0576 | 0.1677 | 0.3419 | 0.0101 | 0.895 |
| 95 | 10.52 | 0.0638 | 0.1847 | 0.3754 | 0.0207 | 0.775 |
| 96 | 11.01 | 0.2144 | 0.5700 | 1.1425 | 0.0017 | 0.278 |
| 97 | 11.10 | 0.1753 | 0.4837 | 0.9778 | 0.0062 | 0.325 |
| 98 | 11.38 | 0.1673 | 0.4546 | 0.9101 | 0.0001 | 0.350 |
| 99 | 11.68 | 0.1473 | 0.3927 | 0.7880 | 0.0001 | 0.405 |
| 100 | 11.76 | 0.1519 | 0.3633 | 0.7140 | 0.0007 | 0.437 |
| 101 | 11.81 | 0.2136 | 0.4993 | 0.9737 | 0.0000 | 0.319 |
| 102 | 11.82 | 0.1974 | 0.4535 | 0.8805 | 0.0002 | 0.351 |
| 103 | 12.00 | 0.1168 | 0.2797 | 0.5502 | 0.0002 | 0.569 |
| 104 | 12.87 | 0.1839 | 0.4260 | 0.8292 | 0.0168 | 0.359 |
| 105 | 12.97 | 0.2906 | 0.6412 | 1.2441 | 0.0001 | 0.248 |
| 106 | 13.00 | 0.1491 | 0.3461 | 0.6751 | 0.0000 | 0.460 |
| 107 | 13.69 | 0.1330 | 0.3210 | 0.6324 | 0.0000 | 0.496 |
| 108 | 13.75 | 0.1633 | 0.3931 | 0.7733 | 0.0000 | 0.405 |
| 109 | 15.17 | 0.5881 | 1.2618 | 2.4420 | 0.0000 | 0.126 |
| 110 | 15.80 | 0.1679 | 0.3561 | 0.6833 | 0.0009 | 0.446 |
| 111 | 15.86 | 0.2755 | 0.5706 | 1.0904 | 0.0013 | 0.278 |
| 112 | 16.13 | 0.2041 | 0.4593 | 0.9074 | 0.0000 | 0.347 |
| 113 | 16.24 | 0.2840 | 0.5815 | 1.1164 | 0.0001 | 0.274 |
| 114 | 16.71 | 0.2774 | 0.5258 | 0.9823 | 0.0020 | 0.302 |
| 115 | 17.21 | 0.3088 | 0.5840 | 1.0896 | 0.0001 | 0.272 |
| 116 | 20.39 | 0.0652 | 0.1166 | 0.2142 | 0.0000 | 1.36 |
| 117 | 20.42 | 0.2185 | 0.3754 | 0.6783 | 0.0000 | 0.424 |
| 118 | 20.58 | 0.0672 | 0.1212 | 0.2240 | 0.0000 | 1.31 |
| 119 | 20.95 | 0.0813 | 0.1444 | 0.2630 | 0.0000 | 1.10 |
| 120 | 21.16 | 0.0859 | 0.1502 | 0.2722 | 0.0000 | 1.06 |
| 121 | 21.26 | 0.3423 | 0.5550 | 0.9861 | 0.0000 | 0.287 |
| 122 | 21.40 | 0.2516 | 0.4247 | 0.7611 | 0.0000 | 0.375 |
| 123 | 21.49 | 0.1534 | 0.2599 | 0.4663 | 0.0000 | 0.612 |
| 124 | 22.52 | 0.0229 | 0.0722 | 0.1470 | 0.0002 | 2.20 |
| 125 | 22.79 | 0.0214 | 0.0486 | 0.0936 | 0.0000 | 3.28 |
| 126 | 22.99 | 0.0382 | 0.0803 | 0.1519 | 0.0161 | 1.65 |
| 127 | 23.03 | 0.0311 | 0.0672 | 0.1278 | 0.0161 | 1.91 |
| 128 | 23.21 | 0.0437 | 0.0764 | 0.1384 | 0.1863 | 0.606 |
| 129 | 23.21 | 0.0435 | 0.0760 | 0.1374 | 0.0444 | 1.32 |
| 130 | 23.34 | 0.0261 | 0.0530 | 0.0994 | 0.0214 | 2.14 |
| 131 | 23.46 | 0.0241 | 0.0534 | 0.1019 | 0.0112 | 2.46 |
| 132 | 23.51 | 0.0265 | 0.0523 | 0.0974 | 0.0091 | 2.59 |
| 133 | 23.72 | 0.0327 | 0.0663 | 0.1241 | 0.0019 | 2.33 |
| 134 | 23.87 | 0.0203 | 0.0519 | 0.1021 | 0.0006 | 3.03 |
| 135 | 23.95 | 0.0327 | 0.0699 | 0.1327 | 0.0002 | 2.27 |
| 136 | 24.01 | 0.0382 | 0.0778 | 0.1452 | 0.0007 | 2.03 |
| 137 | 24.03 | 0.0264 | 0.0496 | 0.0914 | 0.0001 | 3.20 |
| 138 | 24.41 | 0.0196 | 0.0448 | 0.0858 | 0.0006 | 3.50 |
| 139 | 24.74 | 0.0245 | 0.0527 | 0.0991 | 0.0019 | 2.92 |
| 140 | 24.84 | 0.0254 | 0.0571 | 0.1083 | 0.0110 | 2.34 |
| 141 | 25.18 | 0.0300 | 0.0618 | 0.1151 | 0.0051 | 2.38 |
| 142 | 25.48 | 0.0377 | 0.0664 | 0.1192 | 0.0172 | 1.90 |
| 143 | 25.73 | 0.0289 | 0.0611 | 0.1142 | 0.0005 | 2.58 |
| 144 | 28.64 | 0.0001 | 0.0003 | 0.0005 | 0.0000 | 620 |

Over the whole mesh at 300 K, with the branches numbered by frequency and the means weighted by heat capacity:

| Branch | Mean THz | Heat capacity (kJ/(m³ K)) | Mean speed (km/s) | Mean width (THz) | Particle conductivity (mW/(m K)) |
| --- | --- | --- | --- | --- | --- |
| 1 | 0.71 | 20.3 | 1.142 | 0.1305 | 22.8 |
| 2 | 0.81 | 20.8 | 0.894 | 0.1333 | 11.9 |
| 3 | 0.94 | 20.8 | 0.761 | 0.1610 | 5.7 |
| 4 | 1.03 | 21.0 | 0.793 | 0.1731 | 5.8 |
| 5 | 1.13 | 21.0 | 0.741 | 0.1817 | 4.7 |
| 6 | 1.20 | 21.0 | 0.761 | 0.1791 | 5.2 |
| 7 | 1.30 | 21.0 | 0.785 | 0.1866 | 6.3 |
| 8 | 1.37 | 21.0 | 0.690 | 0.1845 | 3.8 |
| 9 | 1.44 | 21.0 | 0.638 | 0.2081 | 2.9 |
| 10 | 1.51 | 21.0 | 0.621 | 0.2172 | 3.3 |
| 11 | 1.58 | 21.0 | 0.650 | 0.1975 | 3.9 |
| 12 | 1.65 | 20.9 | 0.614 | 0.2114 | 3.8 |
| 13 | 1.73 | 20.9 | 0.578 | 0.2498 | 2.8 |
| 14 | 1.81 | 20.9 | 0.651 | 0.2238 | 3.0 |
| 15 | 1.89 | 20.9 | 0.673 | 0.2225 | 3.0 |
| 16 | 1.98 | 20.9 | 0.544 | 0.2237 | 2.2 |
| 17 | 2.06 | 20.9 | 0.466 | 0.2993 | 2.8 |
| 18 | 2.16 | 20.9 | 0.411 | 0.2876 | 1.0 |
| 19 | 2.24 | 20.8 | 0.654 | 0.2802 | 2.6 |
| 20 | 2.31 | 20.8 | 0.547 | 0.2976 | 2.2 |
| 21 | 2.41 | 20.8 | 0.555 | 0.2752 | 2.3 |
| 22 | 2.46 | 20.8 | 0.493 | 0.2972 | 1.7 |
| 23 | 2.57 | 20.8 | 0.264 | 0.4085 | 0.3 |
| 24 | 2.65 | 20.8 | 0.395 | 0.3561 | 0.6 |
| 25 | 2.80 | 20.7 | 0.714 | 0.3736 | 3.2 |
| 26 | 2.92 | 20.7 | 0.559 | 0.4139 | 0.9 |
| 27 | 3.03 | 20.7 | 0.959 | 0.3112 | 4.1 |
| 28 | 3.19 | 20.6 | 0.921 | 0.3830 | 4.6 |
| 29 | 3.40 | 20.6 | 1.070 | 0.3777 | 5.8 |
| 30 | 3.51 | 20.5 | 1.117 | 0.3241 | 6.1 |
| 31 | 3.70 | 20.5 | 0.502 | 0.3221 | 1.4 |
| 32 | 3.82 | 20.4 | 0.445 | 0.3044 | 1.0 |
| 33 | 3.93 | 20.4 | 0.253 | 0.3246 | 0.3 |
| 34 | 4.03 | 20.4 | 0.396 | 0.3445 | 0.6 |
| 35 | 4.24 | 20.3 | 0.405 | 0.2871 | 0.8 |
| 36 | 4.37 | 20.2 | 0.414 | 0.3144 | 0.7 |
| 37 | 4.57 | 20.2 | 0.364 | 0.3078 | 0.7 |
| 38 | 4.64 | 20.1 | 0.499 | 0.2868 | 1.6 |
| 39 | 4.70 | 20.1 | 0.456 | 0.2600 | 1.7 |
| 40 | 4.80 | 20.1 | 0.470 | 0.2910 | 1.2 |
| 41 | 4.87 | 20.0 | 0.262 | 0.3108 | 0.5 |
| 42 | 4.92 | 20.0 | 0.265 | 0.3337 | 0.4 |
| 43 | 4.98 | 20.0 | 0.464 | 0.2870 | 1.1 |
| 44 | 5.03 | 20.0 | 0.366 | 0.2836 | 0.8 |
| 45 | 5.14 | 19.9 | 0.586 | 0.2466 | 1.9 |
| 46 | 5.28 | 19.9 | 0.729 | 0.2647 | 3.1 |
| 47 | 5.39 | 19.8 | 0.589 | 0.2620 | 1.7 |
| 48 | 5.50 | 19.8 | 0.659 | 0.2483 | 2.3 |
| 49 | 5.60 | 19.7 | 0.492 | 0.2349 | 1.4 |
| 50 | 5.77 | 19.6 | 0.472 | 0.2371 | 1.8 |
| 51 | 5.85 | 19.6 | 0.497 | 0.2570 | 1.5 |
| 52 | 5.93 | 19.6 | 0.437 | 0.2743 | 1.0 |
| 53 | 6.00 | 19.5 | 0.365 | 0.2437 | 0.9 |
| 54 | 6.13 | 19.5 | 0.130 | 0.2483 | 0.1 |
| 55 | 6.18 | 19.4 | 0.108 | 0.2530 | 0.1 |
| 56 | 6.40 | 19.3 | 0.556 | 0.2618 | 2.0 |
| 57 | 6.52 | 19.3 | 0.518 | 0.2718 | 1.4 |
| 58 | 6.69 | 19.2 | 0.950 | 0.2327 | 5.0 |
| 59 | 6.81 | 19.1 | 0.293 | 0.2135 | 0.7 |
| 60 | 6.91 | 19.0 | 0.333 | 0.2394 | 0.7 |
| 61 | 7.01 | 19.0 | 0.170 | 0.1886 | 0.3 |
| 62 | 7.09 | 18.9 | 0.313 | 0.2104 | 1.1 |
| 63 | 7.25 | 18.9 | 0.641 | 0.2366 | 2.6 |
| 64 | 7.33 | 18.8 | 0.457 | 0.2128 | 1.2 |
| 65 | 7.42 | 18.8 | 0.470 | 0.2432 | 1.4 |
| 66 | 7.60 | 18.7 | 0.752 | 0.2663 | 2.9 |
| 67 | 7.78 | 18.5 | 0.643 | 0.2075 | 2.3 |
| 68 | 7.93 | 18.5 | 0.574 | 0.2389 | 2.0 |
| 69 | 8.11 | 18.3 | 0.181 | 0.1870 | 0.3 |
| 70 | 8.23 | 18.3 | 0.099 | 0.2168 | 0.1 |
| 71 | 8.28 | 18.2 | 0.115 | 0.2177 | 0.1 |
| 72 | 8.38 | 18.2 | 0.191 | 0.2600 | 0.2 |
| 73 | 8.41 | 18.2 | 0.266 | 0.2901 | 0.3 |
| 74 | 8.55 | 18.1 | 0.248 | 0.2671 | 0.4 |
| 75 | 8.62 | 18.0 | 0.465 | 0.2861 | 1.0 |
| 76 | 8.76 | 17.9 | 0.461 | 0.2473 | 1.4 |
| 77 | 8.95 | 17.8 | 0.430 | 0.2054 | 1.1 |
| 78 | 9.02 | 17.8 | 0.461 | 0.1988 | 1.4 |
| 79 | 9.08 | 17.7 | 0.368 | 0.1999 | 0.8 |
| 80 | 9.13 | 17.7 | 0.255 | 0.1980 | 0.5 |
| 81 | 9.22 | 17.6 | 0.132 | 0.1644 | 0.1 |
| 82 | 9.26 | 17.6 | 0.137 | 0.1698 | 0.2 |
| 83 | 9.29 | 17.6 | 0.132 | 0.2102 | 0.1 |
| 84 | 9.33 | 17.6 | 0.230 | 0.2295 | 0.4 |
| 85 | 9.38 | 17.5 | 0.357 | 0.2063 | 0.9 |
| 86 | 9.53 | 17.4 | 0.165 | 0.2106 | 0.2 |
| 87 | 9.68 | 17.3 | 0.266 | 0.2459 | 0.4 |
| 88 | 9.75 | 17.3 | 0.351 | 0.3250 | 0.5 |
| 89 | 9.86 | 17.2 | 0.230 | 0.2465 | 0.2 |
| 90 | 10.01 | 17.1 | 0.412 | 0.2683 | 1.3 |
| 91 | 10.11 | 17.0 | 0.111 | 0.4106 | 0.0 |
| 92 | 10.52 | 16.7 | 0.276 | 0.2553 | 0.3 |
| 93 | 10.61 | 16.7 | 0.317 | 0.2069 | 0.5 |
| 94 | 10.65 | 16.6 | 0.307 | 0.2262 | 0.4 |
| 95 | 10.74 | 16.6 | 0.339 | 0.2675 | 0.6 |
| 96 | 11.27 | 16.2 | 0.502 | 0.4524 | 0.6 |
| 97 | 11.34 | 16.1 | 0.523 | 0.3975 | 0.7 |
| 98 | 11.46 | 16.0 | 0.129 | 0.4749 | 0.0 |
| 99 | 11.64 | 15.9 | 0.110 | 0.3634 | 0.0 |
| 100 | 11.72 | 15.9 | 0.185 | 0.3411 | 0.1 |
| 101 | 11.81 | 15.8 | 0.171 | 0.4516 | 0.1 |
| 102 | 11.86 | 15.7 | 0.106 | 0.4283 | 0.0 |
| 103 | 11.97 | 15.7 | 0.127 | 0.3197 | 0.1 |
| 104 | 12.74 | 15.1 | 0.326 | 0.3517 | 0.3 |
| 105 | 12.81 | 15.0 | 0.430 | 0.3954 | 0.5 |
| 106 | 13.51 | 14.5 | 1.175 | 0.6623 | 1.8 |
| 107 | 14.10 | 14.0 | 1.232 | 0.4956 | 2.8 |
| 108 | 14.25 | 13.9 | 1.239 | 0.5094 | 2.7 |
| 109 | 14.93 | 13.4 | 1.048 | 1.0197 | 1.0 |
| 110 | 15.78 | 12.7 | 0.643 | 0.4624 | 0.8 |
| 111 | 15.86 | 12.6 | 0.740 | 0.5713 | 0.8 |
| 112 | 16.24 | 12.4 | 0.247 | 0.5600 | 0.1 |
| 113 | 16.37 | 12.3 | 0.478 | 0.5834 | 0.4 |
| 114 | 16.65 | 12.0 | 0.511 | 0.6178 | 0.4 |
| 115 | 16.84 | 11.9 | 0.672 | 0.6050 | 0.7 |
| 116 | 20.44 | 9.3 | 0.146 | 0.1514 | 0.1 |
| 117 | 20.49 | 9.2 | 0.232 | 0.1771 | 0.2 |
| 118 | 20.57 | 9.2 | 0.121 | 0.1844 | 0.0 |
| 119 | 20.83 | 9.0 | 0.287 | 0.1395 | 0.3 |
| 120 | 20.93 | 8.9 | 0.267 | 0.1626 | 0.2 |
| 121 | 21.13 | 8.8 | 0.315 | 0.2583 | 0.3 |
| 122 | 21.31 | 8.7 | 0.252 | 0.2338 | 0.2 |
| 123 | 21.36 | 8.6 | 0.305 | 0.2300 | 0.2 |
| 124 | 22.69 | 7.8 | 0.332 | 0.0624 | 1.1 |
| 125 | 22.92 | 7.6 | 0.287 | 0.0737 | 0.6 |
| 126 | 23.01 | 7.6 | 0.268 | 0.0832 | 0.5 |
| 127 | 23.12 | 7.5 | 0.220 | 0.0894 | 0.4 |
| 128 | 23.20 | 7.5 | 0.144 | 0.1380 | 0.1 |
| 129 | 23.29 | 7.4 | 0.189 | 0.1238 | 0.2 |
| 130 | 23.40 | 7.3 | 0.254 | 0.1101 | 0.3 |
| 131 | 23.51 | 7.3 | 0.213 | 0.0827 | 0.3 |
| 132 | 23.73 | 7.1 | 0.360 | 0.0620 | 0.9 |
| 133 | 23.88 | 7.0 | 0.378 | 0.0616 | 1.3 |
| 134 | 24.00 | 7.0 | 0.331 | 0.0605 | 0.9 |
| 135 | 24.12 | 6.9 | 0.281 | 0.0616 | 0.6 |
| 136 | 24.21 | 6.9 | 0.393 | 0.0591 | 1.4 |
| 137 | 24.38 | 6.8 | 0.353 | 0.0606 | 1.0 |
| 138 | 24.54 | 6.7 | 0.420 | 0.0636 | 1.3 |
| 139 | 24.76 | 6.5 | 0.440 | 0.0716 | 1.3 |
| 140 | 24.91 | 6.5 | 0.540 | 0.0704 | 2.0 |
| 141 | 25.12 | 6.3 | 0.580 | 0.0723 | 1.8 |
| 142 | 25.38 | 6.2 | 0.696 | 0.0757 | 2.7 |
| 143 | 25.55 | 6.1 | 0.486 | 0.0685 | 1.6 |
| 144 | 28.64 | 4.6 | 0.005 | 0.0003 | 0.0 |

The heat capacity comes to 2.35 MJ/(m³ K), and the last column to 0.231 W/(m K). The mean mode moves at 0.47 km/s and has a width of 0.27 THz, against a mean spacing between branches of 28.65/144 = 0.20 THz. Weighted by the particle conductivity, the median speed is 1.07 km/s, the median lifetime 0.79 ps and the median mean free path 0.83 nm.

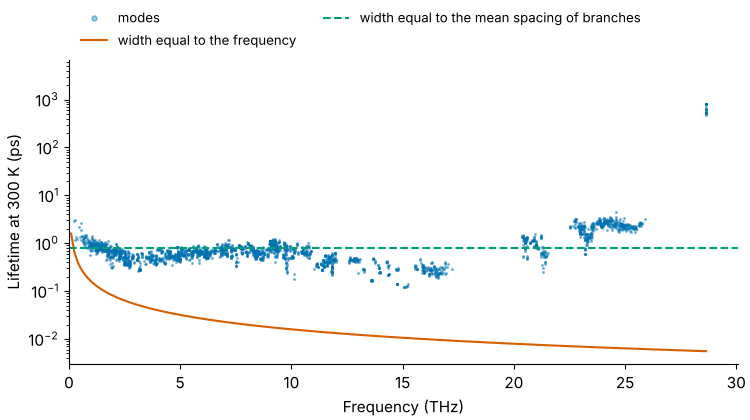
The lifetimes at 300 K of 2,500 modes of ordering F1-1, picked at random from the mesh's distinct wave vectors. Modes below the dashed line overlap their neighbours, as do some above it where branches crowd. Below the solid line a mode would hardly oscillate, and none of those drawn lies there.

#### The conductivity

Conductivities are in W/(m K). x, y and z are the Cartesian axes in which the conventional cell's unit vectors are a = (1.000, −0.001, 0.001), b = (−0.265, 0.964, 0.001), c = (−0.063, −0.317, 0.946).

| T (K) | xx | yy | zz | yz | xz | xy | Mean as particles | Mean between branches | Mean in total | Width ÷ frequency, capped at 100%, mean by heat capacity |
| --- | --- | --- | --- | --- | --- | --- | --- | --- | --- | --- |
| 50 | 2.122 | 0.280 | 0.183 | 0.019 | −0.045 | −0.065 | 0.780 | 0.082 | 0.862 | 1.8% |
| 100 | 1.673 | 0.211 | 0.174 | 0.011 | −0.023 | −0.031 | 0.503 | 0.183 | 0.686 | 2.9% |
| 150 | 1.463 | 0.213 | 0.202 | 0.009 | −0.016 | −0.021 | 0.377 | 0.249 | 0.626 | 3.8% |
| 200 | 1.337 | 0.231 | 0.235 | 0.008 | −0.013 | −0.015 | 0.307 | 0.294 | 0.601 | 4.6% |
| 300 | 1.199 | 0.280 | 0.300 | 0.007 | −0.010 | −0.008 | 0.231 | 0.362 | 0.593 | 6.3% |
| 400 | 1.123 | 0.325 | 0.355 | 0.006 | −0.009 | −0.004 | 0.188 | 0.413 | 0.601 | 7.9% |
| 500 | 1.074 | 0.365 | 0.403 | 0.005 | −0.008 | −0.001 | 0.158 | 0.456 | 0.614 | 9.5% |
| 600 | 1.040 | 0.401 | 0.446 | 0.005 | −0.008 | 0.001 | 0.137 | 0.492 | 0.629 | 11.2% |
| 750 | 1.007 | 0.450 | 0.503 | 0.004 | −0.008 | 0.003 | 0.113 | 0.541 | 0.653 | 13.7% |
| 900 | 0.988 | 0.496 | 0.553 | 0.003 | −0.008 | 0.005 | 0.096 | 0.584 | 0.679 | 16.3% |

At 300 K the principal values are 0.278, 0.301 and 1.20, and the terms between branches give 61% of the mean. From 300 to 600 K the mean goes as T to the power 0.09, where particles with a classical heat capacity would give −1. The value at 50 K hangs on few modes, and is the least sure.

With the heat capacity C, the mean conductivity gives the diffusivity κ/C, which sets how fast a change of temperature spreads, and the effusivity √(κC), which sets how much heat a surface takes up.

| T (K) | κ (W/(m K)) | C (MJ/(m³ K)) | Diffusivity (mm²/s) | Effusivity (W √s/(m² K)) |
| --- | --- | --- | --- | --- |
| 100 | 0.686 | 1.19 | 0.576 | 900 |
| 300 | 0.593 | 2.35 | 0.253 | 1180 |
| 600 | 0.629 | 2.80 | 0.225 | 1330 |

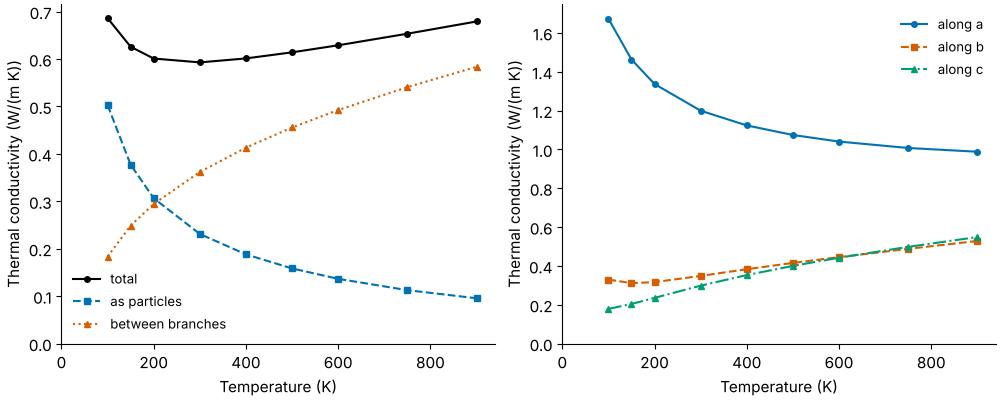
The lattice's thermal conductivity of ordering F1-1, from the first run (on a mesh, with Lorentzian lines), as the mean over directions with its two parts (left), and in total along the conventional cell's axes (right).

#### Which phonons carry it

| Frequency (THz) | Particle conductivity at 300 K (mW/(m K)) |
| --- | --- |
| 0.00 to 1.43 | 68.9 |
| 1.43 to 2.86 | 36.5 |
| 2.86 to 4.30 | 28.1 |
| 4.30 to 5.73 | 21.2 |
| 5.73 to 7.16 | 14.3 |
| 7.16 to 8.59 | 14.6 |
| 8.59 to 10.03 | 9.9 |
| 10.03 to 11.46 | 3.2 |
| 11.46 to 12.89 | 1.2 |
| 12.89 to 14.32 | 4.8 |
| 14.32 to 15.76 | 4.4 |
| 15.76 to 17.19 | 2.3 |
| 17.19 to 18.62 | 0.0 |
| 18.62 to 20.05 | 0.0 |
| 20.05 to 21.49 | 1.5 |
| 21.49 to 22.92 | 1.3 |
| 22.92 to 24.35 | 7.5 |
| 24.35 to 25.78 | 11.4 |
| 25.78 to 27.22 | 0.1 |
| 27.22 to 28.65 | 0.0 |

| Mean free path up to (nm) | Share of the particle conductivity |
| --- | --- |
| 0.12 | 0.9% |
| 0.24 | 5.2% |
| 0.48 | 21.5% |
| 0.96 | 60.7% |
| 1.9 | 83.7% |
| 3.9 | 91.7% |
| 7.7 | 95.5% |

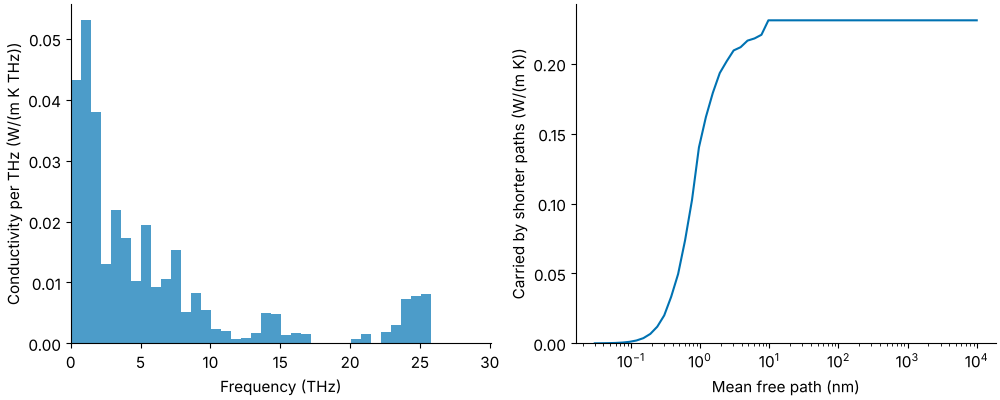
Which phonons of ordering F1-1 carry the particle part of the conductivity at 300 K, by frequency (left) and accumulated over mean free path (right). Half of it comes from under 3.3 THz, and half from paths shorter than 0.83 nm.

Walls a distance L apart add a rate of about v/L to each mode. This is the mean conductivity with them, taking the terms between branches as unchanged, beside that of an isotopically pure crystal.

| T (K) | Large crystal | L = 10 nm | L = 30 nm | L = 100 nm | L = 1,000 nm | No isotopes |
| --- | --- | --- | --- | --- | --- | --- |
| 100 | 0.686 | 0.546 | 0.620 | 0.662 | 0.683 | 0.687 |
| 300 | 0.593 | 0.567 | 0.583 | 0.590 | 0.593 | 0.595 |
| 600 | 0.629 | 0.620 | 0.626 | 0.628 | 0.629 | 0.630 |

#### Convergence

At 300 K, as means over directions in W/(m K):

| Run | Wave vectors | Range of the constants (Å) | As particles | Between branches | Total |
| --- | --- | --- | --- | --- | --- |
| Main | 84 | 5.11 | 0.231 | 0.362 | 0.593 |
| Coarser mesh | 36 | 5.11 | 0.198 | 0.370 | 0.568 |
| Coarser mesh and shorter range | 36 | 4.18 | 0.198 | 0.368 | 0.565 |

The runs' differences give an error bar on the mean at 300 K. Where the finer mesh gives more, what a mesh misses is taken to go as its spacing.

| Source | Arithmetic | Change (W/(m K)) |
| --- | --- | --- |
| Mesh, carried on to an endless one | (0.593 − 0.568)/(∛(84/36) − 1) | 0.077 |
| Range of the constants | 0.565 − 0.568 | −0.003 |

The root of the sum of their squares is 0.077 W/(m K).

A finite mesh misses the longest sound waves, and relaxation times treat collisions that keep the crystal momentum as if they resisted the flow. Both tend to make the value too low, and leaving out four-phonon scattering and defects makes it too high.

### Ordering F1-10

The structure (48 atoms in the primitive cell) is at rest in the potential, and its harmonic constants come from a supercell of 2976 atoms.

#### How anharmonic it is

Six supercells were drawn at each temperature from the harmonic phonons' own distribution of displacements, with zero-point motion and without modes under 0.3 THz. The measure is the rms of the force that the harmonic constants miss, over the rms of the whole force. The test's supercell is smaller than the phonons', and has harmonic constants of its own. Perturbation theory is taken here to be rough where that passes 0.4.

| T (K) | All atoms | F | V | Cr | Ge |
| --- | --- | --- | --- | --- | --- |
| 100 | 0.275 | 0.331 | 0.189 | 0.179 | 0.188 |
| 300 | 0.426 | 0.499 | 0.307 | 0.272 | 0.269 |
| 600 | 0.578 | 0.645 | 0.437 | 0.414 | 0.391 |

#### Third-order force constants

Each atom of the primitive cell was moved by ±0.03 Å along each axis, together with each atom within 5.05 Å of it, in a supercell of 144 atoms. That took 68,976 supercells. From the force F on a third atom, Φ = −[F(+,+) − F(+,−) − F(−,+) + F(−,−)]/(4h²), where h is the step. The constants were kept for the 37,980 ordered sets of three atoms, the first in the primitive cell, that all lie within that range of one another. They should not depend on the order of the three, and averaging over the orders changed them by 0.19%. They should also sum to zero over any one atom, since moving the whole crystal costs nothing. The cut-off breaks that rule slightly, and restoring it changed them by 0.88%.

#### Widths

A mode decays into two others, or merges with one, at a rate given by the golden rule, and its width is that rate over 2π. The sum runs over a mesh of 96 wave vectors, of which 50 are distinct, with tetrahedra for the conservation of energy. Natural isotopes add a width that doesn't depend on temperature. Widths here are full widths in THz, and a lifetime is τ = 1/(2π × width). These are the optical modes at Γ. The rule fails for a mode that is wider than its frequency, and overstates the isotopes' width in a flat branch. No separate long-range electric term is added to the phonons, so the splitting of longitudinal from transverse optical modes is missing at Γ and rough near it.

| Mode | THz | Width at 100 K | 300 K | 600 K | From isotopes | Lifetime at 300 K (ps) |
| --- | --- | --- | --- | --- | --- | --- |
| 4 | 0.66 | 0.0653 | 0.2013 | 0.4038 | 0.0000 | 0.791 |
| 5 | 0.68 | 0.0535 | 0.1650 | 0.3310 | 0.0000 | 0.965 |
| 6 | 0.75 | 0.0445 | 0.1389 | 0.2791 | 0.0000 | 1.15 |
| 7 | 0.94 | 0.0856 | 0.2676 | 0.5376 | 0.0000 | 0.595 |
| 8 | 0.99 | 0.0465 | 0.1445 | 0.2905 | 0.0000 | 1.10 |
| 9 | 1.22 | 0.0903 | 0.2851 | 0.5733 | 0.0000 | 0.558 |
| 10 | 1.31 | 0.0648 | 0.2082 | 0.4201 | 0.0000 | 0.764 |
| 11 | 1.35 | 0.0707 | 0.2202 | 0.4425 | 0.0000 | 0.723 |
| 12 | 1.38 | 0.0729 | 0.2278 | 0.4578 | 0.0000 | 0.698 |
| 13 | 1.44 | 0.0668 | 0.2104 | 0.4233 | 0.0000 | 0.756 |
| 14 | 1.52 | 0.0589 | 0.1959 | 0.3967 | 0.0000 | 0.813 |
| 15 | 1.71 | 0.0629 | 0.1967 | 0.3954 | 0.0001 | 0.809 |
| 16 | 1.80 | 0.0850 | 0.2656 | 0.5339 | 0.0000 | 0.599 |
| 17 | 1.85 | 0.0590 | 0.1956 | 0.3964 | 0.0000 | 0.814 |
| 18 | 2.03 | 0.1436 | 0.4479 | 0.8997 | 0.0000 | 0.355 |
| 19 | 2.10 | 0.1704 | 0.5258 | 1.0553 | 0.0000 | 0.303 |
| 20 | 2.21 | 0.0588 | 0.1886 | 0.3807 | 0.0000 | 0.844 |
| 21 | 2.30 | 0.1253 | 0.3869 | 0.7770 | 0.0000 | 0.411 |
| 22 | 2.37 | 0.0737 | 0.2356 | 0.4752 | 0.0000 | 0.675 |
| 23 | 2.48 | 0.0968 | 0.3117 | 0.6297 | 0.0000 | 0.511 |
| 24 | 2.56 | 0.1361 | 0.4204 | 0.8441 | 0.0000 | 0.379 |
| 25 | 2.65 | 0.0962 | 0.3019 | 0.6079 | 0.0000 | 0.527 |
| 26 | 2.70 | 0.0763 | 0.2458 | 0.4969 | 0.0000 | 0.647 |
| 27 | 2.80 | 0.0760 | 0.2498 | 0.5062 | 0.0000 | 0.637 |
| 28 | 2.85 | 0.1911 | 0.5887 | 1.1819 | 0.0000 | 0.270 |
| 29 | 3.05 | 0.0948 | 0.3061 | 0.6189 | 0.0000 | 0.520 |
| 30 | 3.21 | 0.2248 | 0.6694 | 1.3389 | 0.0000 | 0.238 |
| 31 | 3.38 | 0.0830 | 0.2968 | 0.6160 | 0.0000 | 0.536 |
| 32 | 3.62 | 0.1006 | 0.3227 | 0.6533 | 0.0000 | 0.493 |
| 33 | 3.83 | 0.1254 | 0.3961 | 0.8005 | 0.0000 | 0.402 |
| 34 | 3.97 | 0.1319 | 0.4302 | 0.8732 | 0.0000 | 0.370 |
| 35 | 4.04 | 0.1130 | 0.3616 | 0.7320 | 0.0000 | 0.440 |
| 36 | 4.29 | 0.1079 | 0.3434 | 0.6952 | 0.0000 | 0.463 |
| 37 | 4.79 | 0.0939 | 0.3237 | 0.6621 | 0.0001 | 0.492 |
| 38 | 4.83 | 0.0742 | 0.2631 | 0.5476 | 0.0003 | 0.604 |
| 39 | 5.00 | 0.0473 | 0.1916 | 0.4035 | 0.0008 | 0.827 |
| 40 | 5.03 | 0.0793 | 0.2893 | 0.6003 | 0.0005 | 0.549 |
| 41 | 5.13 | 0.0692 | 0.2578 | 0.5444 | 0.0001 | 0.617 |
| 42 | 5.19 | 0.0804 | 0.2806 | 0.5787 | 0.0000 | 0.567 |
| 43 | 5.23 | 0.0729 | 0.2434 | 0.5054 | 0.0001 | 0.654 |
| 44 | 5.36 | 0.0976 | 0.3582 | 0.7423 | 0.0000 | 0.444 |
| 45 | 5.46 | 0.0738 | 0.2887 | 0.6029 | 0.0000 | 0.551 |
| 46 | 5.51 | 0.0824 | 0.3023 | 0.6259 | 0.0000 | 0.526 |
| 47 | 5.54 | 0.0546 | 0.1907 | 0.3937 | 0.0001 | 0.834 |
| 48 | 5.69 | 0.0441 | 0.1705 | 0.3571 | 0.0001 | 0.933 |
| 49 | 5.77 | 0.0653 | 0.2659 | 0.5630 | 0.0006 | 0.597 |
| 50 | 5.81 | 0.0496 | 0.1713 | 0.3553 | 0.0013 | 0.922 |
| 51 | 5.86 | 0.1030 | 0.3621 | 0.7566 | 0.0001 | 0.439 |
| 52 | 5.89 | 0.0930 | 0.3321 | 0.6891 | 0.0000 | 0.479 |
| 53 | 5.93 | 0.0678 | 0.2471 | 0.5141 | 0.0001 | 0.644 |
| 54 | 5.96 | 0.0826 | 0.2835 | 0.5841 | 0.0005 | 0.560 |
| 55 | 6.12 | 0.0724 | 0.2439 | 0.5006 | 0.0005 | 0.651 |
| 56 | 6.25 | 0.0817 | 0.2963 | 0.6187 | 0.0002 | 0.537 |
| 57 | 6.51 | 0.0445 | 0.1509 | 0.3103 | 0.0009 | 1.05 |
| 58 | 6.61 | 0.0558 | 0.1855 | 0.3807 | 0.0002 | 0.857 |
| 59 | 6.72 | 0.0425 | 0.1473 | 0.3051 | 0.0001 | 1.08 |
| 60 | 6.81 | 0.0595 | 0.2211 | 0.4631 | 0.0001 | 0.719 |
| 61 | 6.83 | 0.0709 | 0.2457 | 0.5093 | 0.0007 | 0.646 |
| 62 | 6.87 | 0.0696 | 0.2403 | 0.4976 | 0.0001 | 0.662 |
| 63 | 6.91 | 0.0569 | 0.1964 | 0.4055 | 0.0011 | 0.806 |
| 64 | 7.27 | 0.0614 | 0.2323 | 0.4879 | 0.0001 | 0.685 |
| 65 | 7.31 | 0.0690 | 0.2493 | 0.5205 | 0.0001 | 0.638 |
| 66 | 7.38 | 0.1104 | 0.3259 | 0.6601 | 0.0001 | 0.488 |
| 67 | 7.65 | 0.0843 | 0.2781 | 0.5695 | 0.0000 | 0.572 |
| 68 | 7.82 | 0.0549 | 0.1625 | 0.3287 | 0.0000 | 0.979 |
| 69 | 7.99 | 0.0667 | 0.2062 | 0.4223 | 0.0000 | 0.772 |
| 70 | 8.21 | 0.0834 | 0.2466 | 0.5002 | 0.0007 | 0.643 |
| 71 | 8.24 | 0.0726 | 0.2123 | 0.4287 | 0.0010 | 0.746 |
| 72 | 8.30 | 0.0743 | 0.2138 | 0.4313 | 0.0003 | 0.743 |
| 73 | 8.33 | 0.0755 | 0.2373 | 0.4839 | 0.0012 | 0.668 |
| 74 | 8.44 | 0.0899 | 0.2667 | 0.5397 | 0.0008 | 0.595 |
| 75 | 8.66 | 0.0519 | 0.1806 | 0.3746 | 0.0001 | 0.881 |
| 76 | 8.74 | 0.0706 | 0.2265 | 0.4699 | 0.0021 | 0.696 |
| 77 | 9.00 | 0.0532 | 0.1497 | 0.3012 | 0.0008 | 1.06 |
| 78 | 9.06 | 0.1085 | 0.2727 | 0.5377 | 0.0011 | 0.581 |
| 79 | 9.14 | 0.0544 | 0.1450 | 0.2888 | 0.0002 | 1.10 |
| 80 | 9.19 | 0.0768 | 0.1942 | 0.3830 | 0.0001 | 0.819 |
| 81 | 9.20 | 0.0581 | 0.1505 | 0.2981 | 0.0001 | 1.06 |
| 82 | 9.26 | 0.0766 | 0.1858 | 0.3631 | 0.0001 | 0.856 |
| 83 | 9.37 | 0.0926 | 0.2335 | 0.4610 | 0.0000 | 0.682 |
| 84 | 9.47 | 0.0803 | 0.2045 | 0.4035 | 0.0002 | 0.778 |
| 85 | 9.47 | 0.0911 | 0.2431 | 0.4837 | 0.0005 | 0.653 |
| 86 | 9.61 | 0.1117 | 0.2937 | 0.5860 | 0.0000 | 0.542 |
| 87 | 9.77 | 0.0961 | 0.2694 | 0.5390 | 0.0004 | 0.590 |
| 88 | 9.87 | 0.1159 | 0.3297 | 0.6707 | 0.0009 | 0.481 |
| 89 | 9.98 | 0.1027 | 0.2786 | 0.5571 | 0.0001 | 0.571 |
| 90 | 10.22 | 0.0642 | 0.1875 | 0.3831 | 0.0006 | 0.846 |
| 91 | 10.25 | 0.1418 | 0.4629 | 0.9620 | 0.0022 | 0.342 |
| 92 | 10.39 | 0.0412 | 0.1187 | 0.2422 | 0.0025 | 1.31 |
| 93 | 10.44 | 0.1095 | 0.3522 | 0.7329 | 0.0004 | 0.451 |
| 94 | 10.51 | 0.0503 | 0.1470 | 0.2992 | 0.0088 | 1.02 |
| 95 | 10.56 | 0.0852 | 0.2593 | 0.5313 | 0.0565 | 0.504 |
| 96 | 10.94 | 0.1790 | 0.5682 | 1.1747 | 0.0052 | 0.278 |
| 97 | 11.11 | 0.2957 | 0.7531 | 1.4987 | 0.0027 | 0.211 |
| 98 | 11.49 | 0.1630 | 0.4325 | 0.8632 | 0.0000 | 0.368 |
| 99 | 11.67 | 0.1328 | 0.3391 | 0.6752 | 0.0005 | 0.469 |
| 100 | 11.74 | 0.1866 | 0.4514 | 0.8881 | 0.0001 | 0.352 |
| 101 | 11.82 | 0.2167 | 0.5273 | 1.0388 | 0.0000 | 0.302 |
| 102 | 11.87 | 0.1392 | 0.3324 | 0.6523 | 0.0004 | 0.478 |
| 103 | 12.01 | 0.0996 | 0.2479 | 0.4913 | 0.0003 | 0.641 |
| 104 | 12.82 | 0.1806 | 0.4125 | 0.8014 | 0.0208 | 0.367 |
| 105 | 13.01 | 0.1616 | 0.3726 | 0.7248 | 0.0169 | 0.409 |
| 106 | 13.45 | 0.2901 | 0.6100 | 1.1709 | 0.0000 | 0.261 |
| 107 | 13.47 | 0.1681 | 0.3973 | 0.7818 | 0.0000 | 0.401 |
| 108 | 13.68 | 0.1108 | 0.2672 | 0.5265 | 0.0000 | 0.596 |
| 109 | 15.43 | 0.5045 | 1.0091 | 1.9222 | 0.0000 | 0.158 |
| 110 | 15.52 | 0.1801 | 0.3895 | 0.7532 | 0.0002 | 0.408 |
| 111 | 15.75 | 0.1651 | 0.3528 | 0.6788 | 0.0011 | 0.450 |
| 112 | 16.11 | 0.3431 | 0.6958 | 1.3302 | 0.0001 | 0.229 |
| 113 | 16.20 | 0.2168 | 0.4889 | 0.9589 | 0.0000 | 0.326 |
| 114 | 16.62 | 0.3191 | 0.6883 | 1.3377 | 0.0021 | 0.231 |
| 115 | 17.01 | 0.2689 | 0.5124 | 0.9581 | 0.0001 | 0.311 |
| 116 | 20.36 | 0.0802 | 0.1365 | 0.2475 | 0.0000 | 1.17 |
| 117 | 20.41 | 0.0507 | 0.0886 | 0.1618 | 0.0000 | 1.80 |
| 118 | 20.49 | 0.0645 | 0.1155 | 0.2123 | 0.0000 | 1.38 |
| 119 | 20.95 | 0.0797 | 0.1399 | 0.2541 | 0.0000 | 1.14 |
| 120 | 21.12 | 0.1435 | 0.2380 | 0.4262 | 0.0000 | 0.669 |
| 121 | 21.31 | 0.0892 | 0.1611 | 0.2949 | 0.0000 | 0.988 |
| 122 | 21.39 | 0.2258 | 0.3850 | 0.6912 | 0.0000 | 0.413 |
| 123 | 21.50 | 0.2362 | 0.3981 | 0.7129 | 0.0000 | 0.400 |
| 124 | 22.19 | 0.0302 | 0.0825 | 0.1649 | 0.0007 | 1.91 |
| 125 | 22.60 | 0.0178 | 0.0410 | 0.0792 | 0.0349 | 2.10 |
| 126 | 22.81 | 0.0387 | 0.0764 | 0.1428 | 0.0053 | 1.95 |
| 127 | 23.05 | 0.0344 | 0.0698 | 0.1310 | 0.0023 | 2.21 |
| 128 | 23.26 | 0.0370 | 0.0702 | 0.1299 | 0.0570 | 1.25 |
| 129 | 23.31 | 0.0354 | 0.0648 | 0.1187 | 0.0681 | 1.20 |
| 130 | 23.37 | 0.0443 | 0.0798 | 0.1456 | 0.1129 | 0.826 |
| 131 | 23.59 | 0.0389 | 0.0745 | 0.1375 | 0.0154 | 1.77 |
| 132 | 23.64 | 0.0321 | 0.0646 | 0.1207 | 0.0027 | 2.36 |
| 133 | 23.69 | 0.0319 | 0.0632 | 0.1179 | 0.0081 | 2.23 |
| 134 | 23.86 | 0.0218 | 0.0496 | 0.0953 | 0.0015 | 3.12 |
| 135 | 23.92 | 0.0259 | 0.0594 | 0.1141 | 0.0021 | 2.59 |
| 136 | 24.01 | 0.0316 | 0.0644 | 0.1209 | 0.0002 | 2.47 |
| 137 | 24.08 | 0.0228 | 0.0447 | 0.0832 | 0.0002 | 3.54 |
| 138 | 24.43 | 0.0233 | 0.0483 | 0.0905 | 0.0002 | 3.28 |
| 139 | 24.68 | 0.0217 | 0.0465 | 0.0875 | 0.0000 | 3.42 |
| 140 | 24.84 | 0.0295 | 0.0607 | 0.1131 | 0.0054 | 2.41 |
| 141 | 25.23 | 0.0291 | 0.0609 | 0.1136 | 0.0038 | 2.46 |
| 142 | 25.49 | 0.0425 | 0.0732 | 0.1306 | 0.0020 | 2.12 |
| 143 | 25.72 | 0.0385 | 0.0791 | 0.1469 | 0.0006 | 2.00 |
| 144 | 28.72 | 0.0002 | 0.0003 | 0.0005 | 0.0000 | 532 |

Over the whole mesh at 300 K, with the branches numbered by frequency and the means weighted by heat capacity:

| Branch | Mean THz | Heat capacity (kJ/(m³ K)) | Mean speed (km/s) | Mean width (THz) | Particle conductivity (mW/(m K)) |
| --- | --- | --- | --- | --- | --- |
| 1 | 0.69 | 20.4 | 1.076 | 0.1372 | 21.6 |
| 2 | 0.80 | 20.8 | 0.893 | 0.1357 | 10.9 |
| 3 | 0.94 | 20.8 | 0.745 | 0.1602 | 6.9 |
| 4 | 1.03 | 21.0 | 0.820 | 0.1625 | 7.7 |
| 5 | 1.13 | 21.0 | 0.747 | 0.1723 | 5.2 |
| 6 | 1.21 | 21.0 | 0.770 | 0.1745 | 5.5 |
| 7 | 1.29 | 21.0 | 0.770 | 0.1827 | 6.3 |
| 8 | 1.37 | 21.0 | 0.745 | 0.1891 | 5.0 |
| 9 | 1.45 | 21.0 | 0.633 | 0.2033 | 3.1 |
| 10 | 1.52 | 20.9 | 0.622 | 0.2000 | 3.3 |
| 11 | 1.59 | 20.9 | 0.512 | 0.2296 | 2.3 |
| 12 | 1.66 | 20.9 | 0.464 | 0.2224 | 1.5 |
| 13 | 1.74 | 20.9 | 0.546 | 0.2511 | 2.3 |
| 14 | 1.83 | 20.9 | 0.655 | 0.2409 | 3.0 |
| 15 | 1.91 | 20.9 | 0.620 | 0.2519 | 2.3 |
| 16 | 1.99 | 20.9 | 0.492 | 0.2593 | 1.8 |
| 17 | 2.07 | 20.9 | 0.501 | 0.2881 | 2.7 |
| 18 | 2.18 | 20.8 | 0.694 | 0.2885 | 2.8 |
| 19 | 2.27 | 20.8 | 0.498 | 0.3500 | 1.8 |
| 20 | 2.37 | 20.8 | 0.399 | 0.2712 | 1.1 |
| 21 | 2.44 | 20.8 | 0.384 | 0.3018 | 1.6 |
| 22 | 2.53 | 20.8 | 0.335 | 0.2943 | 0.6 |
| 23 | 2.64 | 20.7 | 0.489 | 0.3491 | 1.3 |
| 24 | 2.70 | 20.7 | 0.395 | 0.4314 | 0.7 |
| 25 | 2.84 | 20.7 | 0.517 | 0.3777 | 1.3 |
| 26 | 2.98 | 20.7 | 0.781 | 0.3547 | 4.4 |
| 27 | 3.09 | 20.6 | 0.480 | 0.3843 | 0.8 |
| 28 | 3.22 | 20.6 | 0.677 | 0.4556 | 2.5 |
| 29 | 3.43 | 20.5 | 0.732 | 0.3162 | 3.6 |
| 30 | 3.53 | 20.5 | 0.794 | 0.3938 | 3.6 |
| 31 | 3.68 | 20.4 | 0.441 | 0.3005 | 1.1 |
| 32 | 3.80 | 20.4 | 0.368 | 0.3122 | 0.6 |
| 33 | 3.92 | 20.4 | 0.441 | 0.2905 | 1.9 |
| 34 | 4.05 | 20.3 | 0.411 | 0.3312 | 0.8 |
| 35 | 4.17 | 20.3 | 0.382 | 0.3005 | 0.7 |
| 36 | 4.32 | 20.2 | 0.425 | 0.3167 | 1.3 |
| 37 | 4.54 | 20.1 | 0.447 | 0.2759 | 1.3 |
| 38 | 4.64 | 20.1 | 0.424 | 0.2803 | 1.9 |
| 39 | 4.75 | 20.1 | 0.425 | 0.2968 | 1.5 |
| 40 | 4.79 | 20.0 | 0.449 | 0.2998 | 1.1 |
| 41 | 4.91 | 20.0 | 0.439 | 0.2790 | 1.1 |
| 42 | 4.97 | 20.0 | 0.462 | 0.2969 | 1.1 |
| 43 | 5.05 | 19.9 | 0.416 | 0.3100 | 0.8 |
| 44 | 5.14 | 19.9 | 0.461 | 0.2928 | 1.5 |
| 45 | 5.23 | 19.9 | 0.595 | 0.2863 | 1.8 |
| 46 | 5.30 | 19.8 | 0.476 | 0.2969 | 1.1 |
| 47 | 5.39 | 19.8 | 0.548 | 0.2295 | 1.8 |
| 48 | 5.47 | 19.8 | 0.476 | 0.2166 | 1.5 |
| 49 | 5.55 | 19.7 | 0.552 | 0.2562 | 2.0 |
| 50 | 5.65 | 19.7 | 0.446 | 0.2509 | 1.1 |
| 51 | 5.85 | 19.6 | 0.393 | 0.2630 | 1.2 |
| 52 | 5.99 | 19.5 | 0.339 | 0.2784 | 0.6 |
| 53 | 6.09 | 19.5 | 0.190 | 0.2735 | 0.3 |
| 54 | 6.13 | 19.4 | 0.147 | 0.2686 | 0.2 |
| 55 | 6.28 | 19.4 | 0.259 | 0.2996 | 0.6 |
| 56 | 6.43 | 19.3 | 0.510 | 0.2148 | 2.4 |
| 57 | 6.59 | 19.2 | 0.314 | 0.2540 | 1.0 |
| 58 | 6.69 | 19.2 | 0.456 | 0.2433 | 1.9 |
| 59 | 6.81 | 19.1 | 0.140 | 0.2091 | 0.2 |
| 60 | 6.89 | 19.0 | 0.254 | 0.2250 | 0.5 |
| 61 | 6.98 | 19.0 | 0.361 | 0.2418 | 0.8 |
| 62 | 7.06 | 18.9 | 0.241 | 0.2312 | 0.5 |
| 63 | 7.17 | 18.9 | 0.563 | 0.2516 | 2.4 |
| 64 | 7.33 | 18.8 | 0.566 | 0.2579 | 1.8 |
| 65 | 7.39 | 18.8 | 0.202 | 0.2520 | 0.2 |
| 66 | 7.58 | 18.6 | 0.537 | 0.2430 | 2.2 |
| 67 | 7.78 | 18.5 | 0.602 | 0.2053 | 2.4 |
| 68 | 7.99 | 18.4 | 0.477 | 0.2133 | 1.8 |
| 69 | 8.12 | 18.3 | 0.227 | 0.2206 | 0.4 |
| 70 | 8.23 | 18.3 | 0.147 | 0.2353 | 0.1 |
| 71 | 8.30 | 18.2 | 0.342 | 0.2291 | 0.7 |
| 72 | 8.37 | 18.2 | 0.309 | 0.2391 | 0.5 |
| 73 | 8.43 | 18.1 | 0.226 | 0.2513 | 0.4 |
| 74 | 8.56 | 18.0 | 0.270 | 0.2555 | 0.3 |
| 75 | 8.67 | 18.0 | 0.183 | 0.2401 | 0.2 |
| 76 | 8.78 | 17.9 | 0.333 | 0.2213 | 0.8 |
| 77 | 8.92 | 17.8 | 0.305 | 0.1968 | 0.6 |
| 78 | 8.99 | 17.8 | 0.387 | 0.1968 | 1.1 |
| 79 | 9.08 | 17.7 | 0.270 | 0.2130 | 0.5 |
| 80 | 9.13 | 17.7 | 0.182 | 0.1997 | 0.3 |
| 81 | 9.19 | 17.6 | 0.254 | 0.2074 | 0.5 |
| 82 | 9.24 | 17.6 | 0.308 | 0.2301 | 0.5 |
| 83 | 9.29 | 17.6 | 0.192 | 0.2156 | 0.2 |
| 84 | 9.34 | 17.5 | 0.166 | 0.1983 | 0.2 |
| 85 | 9.40 | 17.5 | 0.233 | 0.2097 | 0.5 |
| 86 | 9.46 | 17.5 | 0.296 | 0.2094 | 0.6 |
| 87 | 9.61 | 17.3 | 0.335 | 0.2789 | 0.6 |
| 88 | 9.72 | 17.3 | 0.339 | 0.2631 | 0.7 |
| 89 | 9.86 | 17.2 | 0.407 | 0.1916 | 1.7 |
| 90 | 10.25 | 16.9 | 0.456 | 0.2622 | 1.1 |
| 91 | 10.39 | 16.8 | 0.167 | 0.2779 | 0.1 |
| 92 | 10.50 | 16.7 | 0.226 | 0.2753 | 0.2 |
| 93 | 10.59 | 16.7 | 0.201 | 0.2760 | 0.2 |
| 94 | 10.64 | 16.6 | 0.237 | 0.2069 | 0.3 |
| 95 | 10.73 | 16.6 | 0.343 | 0.2706 | 0.6 |
| 96 | 11.23 | 16.2 | 0.552 | 0.4813 | 0.7 |
| 97 | 11.36 | 16.1 | 0.482 | 0.4517 | 0.7 |
| 98 | 11.55 | 16.0 | 0.093 | 0.4770 | 0.0 |
| 99 | 11.64 | 15.9 | 0.134 | 0.4138 | 0.0 |
| 100 | 11.76 | 15.8 | 0.108 | 0.3890 | 0.0 |
| 101 | 11.83 | 15.7 | 0.130 | 0.3880 | 0.1 |
| 102 | 11.89 | 15.7 | 0.131 | 0.3749 | 0.0 |
| 103 | 11.99 | 15.6 | 0.166 | 0.3146 | 0.1 |
| 104 | 12.68 | 15.1 | 0.365 | 0.3736 | 0.4 |
| 105 | 12.83 | 15.0 | 0.460 | 0.3637 | 0.6 |
| 106 | 13.86 | 14.2 | 0.812 | 0.6356 | 1.1 |
| 107 | 14.03 | 14.1 | 1.215 | 0.5030 | 2.8 |
| 108 | 14.21 | 13.9 | 1.157 | 0.4301 | 2.8 |
| 109 | 15.15 | 13.2 | 0.590 | 0.8030 | 0.4 |
| 110 | 15.65 | 12.8 | 0.642 | 0.5092 | 0.9 |
| 111 | 15.81 | 12.7 | 0.663 | 0.4646 | 1.0 |
| 112 | 16.10 | 12.4 | 0.301 | 0.6291 | 0.2 |
| 113 | 16.27 | 12.3 | 0.224 | 0.6389 | 0.1 |
| 114 | 16.49 | 12.1 | 0.565 | 0.7260 | 0.4 |
| 115 | 16.71 | 12.0 | 0.689 | 0.6403 | 0.7 |
| 116 | 20.32 | 9.3 | 0.060 | 0.2237 | 0.0 |
| 117 | 20.46 | 9.2 | 0.203 | 0.1228 | 0.2 |
| 118 | 20.55 | 9.2 | 0.145 | 0.2002 | 0.1 |
| 119 | 20.79 | 9.0 | 0.271 | 0.1743 | 0.3 |
| 120 | 20.94 | 8.9 | 0.296 | 0.2634 | 0.2 |
| 121 | 21.25 | 8.7 | 0.186 | 0.1539 | 0.1 |
| 122 | 21.29 | 8.7 | 0.223 | 0.2272 | 0.2 |
| 123 | 21.38 | 8.6 | 0.316 | 0.3318 | 0.2 |
| 124 | 22.38 | 8.0 | 0.518 | 0.0767 | 2.7 |
| 125 | 22.65 | 7.8 | 0.524 | 0.0763 | 1.9 |
| 126 | 22.87 | 7.6 | 0.333 | 0.0959 | 1.0 |
| 127 | 23.15 | 7.5 | 0.184 | 0.1390 | 0.2 |
| 128 | 23.31 | 7.4 | 0.211 | 0.1558 | 0.2 |
| 129 | 23.38 | 7.3 | 0.256 | 0.1720 | 0.2 |
| 130 | 23.44 | 7.3 | 0.264 | 0.1287 | 0.3 |
| 131 | 23.64 | 7.2 | 0.300 | 0.0754 | 0.6 |
| 132 | 23.74 | 7.1 | 0.340 | 0.0724 | 0.7 |
| 133 | 23.86 | 7.1 | 0.332 | 0.0674 | 0.8 |
| 134 | 23.97 | 7.0 | 0.232 | 0.0671 | 0.5 |
| 135 | 24.11 | 6.9 | 0.287 | 0.0666 | 0.7 |
| 136 | 24.20 | 6.9 | 0.314 | 0.0556 | 1.1 |
| 137 | 24.38 | 6.8 | 0.422 | 0.0504 | 1.6 |
| 138 | 24.58 | 6.6 | 0.326 | 0.0620 | 1.0 |
| 139 | 24.78 | 6.5 | 0.414 | 0.0648 | 1.4 |
| 140 | 24.96 | 6.4 | 0.518 | 0.0685 | 2.0 |
| 141 | 25.13 | 6.3 | 0.566 | 0.0688 | 1.9 |
| 142 | 25.36 | 6.2 | 0.660 | 0.0686 | 2.7 |
| 143 | 25.55 | 6.1 | 0.457 | 0.0668 | 1.5 |
| 144 | 28.72 | 4.6 | 0.004 | 0.0003 | 0.0 |

The heat capacity comes to 2.34 MJ/(m³ K), and the last column to 0.216 W/(m K). The mean mode moves at 0.44 km/s and has a width of 0.27 THz, against a mean spacing between branches of 28.73/144 = 0.20 THz. Weighted by the particle conductivity, the median speed is 1.06 km/s, the median lifetime 0.81 ps and the median mean free path 0.88 nm.

#### The conductivity

Conductivities are in W/(m K). x, y and z are the Cartesian axes in which the conventional cell's unit vectors are a = (1.000, −0.001, −0.002), b = (−0.253, 0.967, 0.003), c = (−0.074, −0.325, 0.943).

| T (K) | xx | yy | zz | yz | xz | xy | Mean as particles | Mean between branches | Mean in total | Width ÷ frequency, capped at 100%, mean by heat capacity |
| --- | --- | --- | --- | --- | --- | --- | --- | --- | --- | --- |
| 50 | 2.006 | 0.259 | 0.184 | −0.016 | −0.046 | −0.031 | 0.742 | 0.075 | 0.816 | 1.8% |
| 100 | 1.535 | 0.200 | 0.172 | −0.006 | −0.023 | −0.014 | 0.463 | 0.172 | 0.635 | 2.9% |
| 150 | 1.354 | 0.206 | 0.199 | −0.002 | −0.016 | −0.009 | 0.346 | 0.240 | 0.586 | 3.8% |
| 200 | 1.254 | 0.227 | 0.232 | 0.000 | −0.013 | −0.007 | 0.282 | 0.289 | 0.571 | 4.7% |
| 300 | 1.148 | 0.277 | 0.296 | 0.002 | −0.011 | −0.004 | 0.216 | 0.358 | 0.574 | 6.3% |
| 400 | 1.087 | 0.323 | 0.351 | 0.003 | −0.009 | −0.002 | 0.177 | 0.409 | 0.587 | 8.0% |
| 500 | 1.044 | 0.363 | 0.398 | 0.003 | −0.008 | 0.000 | 0.150 | 0.451 | 0.602 | 9.6% |
| 600 | 1.013 | 0.399 | 0.441 | 0.004 | −0.008 | 0.001 | 0.130 | 0.488 | 0.618 | 11.3% |
| 750 | 0.983 | 0.449 | 0.498 | 0.004 | −0.007 | 0.003 | 0.108 | 0.536 | 0.643 | 13.8% |
| 900 | 0.965 | 0.495 | 0.549 | 0.004 | −0.007 | 0.005 | 0.091 | 0.578 | 0.670 | 16.4% |

At 300 K the principal values are 0.277, 0.296 and 1.15, and the terms between branches give 62% of the mean. From 300 to 600 K the mean goes as T to the power 0.11, where particles with a classical heat capacity would give −1. The value at 50 K hangs on few modes, and is the least sure.

With the heat capacity C, the mean conductivity gives the diffusivity κ/C, which sets how fast a change of temperature spreads, and the effusivity √(κC), which sets how much heat a surface takes up.

| T (K) | κ (W/(m K)) | C (MJ/(m³ K)) | Diffusivity (mm²/s) | Effusivity (W √s/(m² K)) |
| --- | --- | --- | --- | --- |
| 100 | 0.635 | 1.19 | 0.535 | 870 |
| 300 | 0.574 | 2.34 | 0.245 | 1160 |
| 600 | 0.618 | 2.80 | 0.221 | 1310 |

#### Which phonons carry it

| Frequency (THz) | Particle conductivity at 300 K (mW/(m K)) |
| --- | --- |
| 0.00 to 1.44 | 71.7 |
| 1.44 to 2.87 | 30.5 |
| 2.87 to 4.31 | 21.7 |
| 4.31 to 5.75 | 19.6 |
| 5.75 to 7.18 | 10.7 |
| 7.18 to 8.62 | 12.9 |
| 8.62 to 10.05 | 8.9 |
| 10.05 to 11.49 | 3.8 |
| 11.49 to 12.93 | 1.2 |
| 12.93 to 14.36 | 4.8 |
| 14.36 to 15.80 | 4.0 |
| 15.80 to 17.24 | 1.7 |
| 17.24 to 18.67 | 0.0 |
| 18.67 to 20.11 | 0.0 |
| 20.11 to 21.55 | 1.2 |
| 21.55 to 22.98 | 5.6 |
| 22.98 to 24.42 | 5.9 |
| 24.42 to 25.86 | 11.4 |
| 25.86 to 27.29 | 0.0 |
| 27.29 to 28.73 | 0.0 |

| Mean free path up to (nm) | Share of the particle conductivity |
| --- | --- |
| 0.12 | 1.0% |
| 0.24 | 5.2% |
| 0.48 | 22.8% |
| 0.96 | 56.0% |
| 1.9 | 78.8% |
| 3.9 | 92.3% |
| 7.7 | 95.8% |

Walls a distance L apart add a rate of about v/L to each mode. This is the mean conductivity with them, taking the terms between branches as unchanged, beside that of an isotopically pure crystal.

| T (K) | Large crystal | L = 10 nm | L = 30 nm | L = 100 nm | L = 1,000 nm | No isotopes |
| --- | --- | --- | --- | --- | --- | --- |
| 100 | 0.635 | 0.502 | 0.572 | 0.612 | 0.633 | 0.636 |
| 300 | 0.574 | 0.549 | 0.564 | 0.570 | 0.573 | 0.576 |
| 600 | 0.618 | 0.609 | 0.614 | 0.617 | 0.618 | 0.619 |

#### Convergence

At 300 K, as means over directions in W/(m K):

| Run | Wave vectors | Range of the constants (Å) | As particles | Between branches | Total |
| --- | --- | --- | --- | --- | --- |
| Main | 96 | 5.05 | 0.216 | 0.358 | 0.574 |
| Coarser mesh | 36 | 5.05 | 0.191 | 0.366 | 0.557 |
| Coarser mesh and shorter range | 36 | 4.14 | 0.195 | 0.363 | 0.558 |

The runs' differences give an error bar on the mean at 300 K. Where the finer mesh gives more, what a mesh misses is taken to go as its spacing.

| Source | Arithmetic | Change (W/(m K)) |
| --- | --- | --- |
| Mesh, carried on to an endless one | (0.574 − 0.557)/(∛(96/36) − 1) | 0.044 |
| Range of the constants | 0.558 − 0.557 | 0.001 |

The root of the sum of their squares is 0.044 W/(m K).

A finite mesh misses the longest sound waves, and relaxation times treat collisions that keep the crystal momentum as if they resisted the flow. Both tend to make the value too low, and leaving out four-phonon scattering and defects makes it too high.

### The polymorph's values

| T (K) | Mean over directions (W/(m K)) | Share from coherence between branches | Spread among orderings |
| --- | --- | --- | --- |
| 100 | 0.679 | 27% | 0.018 |
| 200 | 0.597 | 49% | 0.010 |
| 300 | 0.590 | 61% | 0.0067 |
| 600 | 0.627 | 78% | 0.0039 |
| 900 | 0.678 | 86% | 0.0032 |

At 300 K the mean is 0.59 ± 0.07 W/(m K). That bar is the mean's alone, and covers the mesh and the range of the third-order constants, but those constants weren't tested against DFT for ordering F1-1 or ordering F1-10. It doesn't cover the harmonic supercell's size, four-phonon scattering, the shift of frequencies with temperature or defects, which may matter more.

At 300 K ordering F1-1 conducts 1.20, 0.348 and 0.298 W/(m K) along its conventional axes a, b and c. Half of its particle part comes from mean free paths under 0.83 nm, and grains of 30 nm would bring the average over the orderings down to 0.580 W/(m K).

The error bar is the weighted mean of the orderings' own, which are 0.077 for ordering F1-1 and 0.044 for ordering F1-10. The formula for the coherence counts beating within one layer, chain or molecular unit as flow, even where no force joins that unit to the next. So it can overstate the conductivity across weak bonds, and with it the mean, which the bar doesn't cover. With the force constants interpolated between the supercell's own wave vectors, ordering F1-1 has imaginary modes down to 0.26i THz, which are left out of any sum that meets them. At q = (−1/25, 6/25, −9/25) in the conventional cell's reciprocal axes, interpolation gives 0.26i THz, and a supercell that holds that wave vector gives 0.30 THz. So that mode is an artefact of the interpolation. The potential has no spins, so magnetic order, its heat capacity and its coupling to the lattice are left out. With the force constants interpolated between the supercell's own wave vectors, ordering F1-10 has imaginary modes down to 0.32i THz, which are left out of any sum that meets them. At q = (−1/25, 6/25, −9/25) in the conventional cell's reciprocal axes, interpolation gives 0.32i THz, and a supercell that holds that wave vector gives 0.31 THz. So that mode is an artefact of the interpolation. False softness tends to overstate the atoms' thermal motion, and makes other values that hang on the lowest modes less sure. In ordering F1-1 41% of the rms force at 300 K isn't harmonic, so its values at that temperature and above are rough. In ordering F1-10 43% of the rms force at 300 K isn't harmonic, so its values at that temperature and above are rough. No separate long-range electric term is added to the phonons, so the splitting of longitudinal from transverse optical modes is missing at Γ and rough near it. The values are for a perfect crystal, and assume that the phase survives at each temperature.

The terms between branches here have Lorentzian lines, which overstate the pairs of modes that lie far apart in frequency. A rough test took the modes as damped oscillators instead, with 16 wave vectors, a small supercell and the widths found before. At 300 K it lowers the mean conductivity of ordering F1-1 by 11%, or 25% in the worst direction; and the mean conductivity of ordering F1-10 by 12%, or 25% in the worst direction. So the values with Lorentzians are probably too high by about that much, which their bars don't cover.

Further known sources of error: the Lorentzian lines, which overstate the terms between branches.

## Inelastic neutron scattering of polymorph F1

The phonons here are calculated in the learned interatomic potential that was used for the structure search.

A neutron that creates a phonon loses that phonon's energy, so the scattering at each momentum transfer Q maps the spectrum. For one mode of angular frequency ω and eigenvector e, the strength is |Σ b·exp(−Q·U·Q/2)·(Q·e)/√m|²·(n + 1)·ħ/(2ω). Σ runs over the primitive cell's N atoms, b is the natural element's coherent scattering length in pymatgen's table, U the atom's mean square displacement, m its mass and n the mode's occupation. The dynamical matrix is taken at Q with the atoms' positions in its phases, so e already holds the phase factor through which the atoms interfere. S(Q, E) is the sum of the strengths in an energy bin, averaged over the directions of Q, and divided by N and by the bin's width. Modes under 0.1 THz are left out.

Polymorph F1 is an ensemble of orderings. This covers ordering F1-1 (P1, 48 atoms) and ordering F1-10 (P1, 48 atoms), which stand for 86% and 14% of its weight at 300 K, each for itself and for any uncalculated orderings that are assigned to it.

### Ordering F1-1

The phonons are the learned potential's, from a supercell of 2976 atoms. In each of 40 shells of Q, 0.25 1/Å thick, 100 vectors were drawn at random. The table gives S(Q, E) in thousandths of fm² per meV and atom, averaged over ranges of Q in 1/Å. Empty rows are skipped. Below the optical modes the scattering comes from few of the vectors, and is the least sure. Warming fills the low modes, but its thermal factor also weakens every one-phonon line, so the warm spectrum can lie under the cold one at high energies.

| Energy (meV) | 20 K, Q 0 to 2 | 20 K, Q 2 to 4 | 20 K, Q 4 to 6 | 20 K, Q 6 to 8 | 20 K, Q 8 to 10 | 300 K, Q 2 to 10 |
| --- | --- | --- | --- | --- | --- | --- |
| 0.0 to 2.6 | 3.9 | 40.5 | 109.6 | 230.1 | 306.9 | 443.9 |
| 2.6 to 5.2 | 7.7 | 92.1 | 231.5 | 332.3 | 466.5 | 387.9 |
| 5.2 to 7.9 | 8.0 | 89.8 | 224.4 | 331.3 | 429.3 | 261.1 |
| 7.9 to 10.5 | 5.1 | 61.1 | 147.4 | 216.6 | 298.8 | 139.2 |
| 10.5 to 13.1 | 3.2 | 35.2 | 80.8 | 126.8 | 168.2 | 65.3 |
| 13.1 to 15.7 | 1.4 | 21.2 | 47.3 | 73.9 | 101.2 | 33.1 |
| 15.7 to 18.3 | 1.7 | 22.0 | 54.8 | 82.4 | 111.0 | 35.3 |
| 18.3 to 21.0 | 2.9 | 31.2 | 74.8 | 116.5 | 159.1 | 45.9 |
| 21.0 to 23.6 | 1.6 | 17.7 | 40.6 | 65.9 | 94.6 | 26.8 |
| 23.6 to 26.2 | 1.9 | 21.7 | 51.4 | 86.6 | 117.7 | 31.7 |
| 26.2 to 28.8 | 1.1 | 10.4 | 25.2 | 42.4 | 59.7 | 14.9 |
| 28.8 to 31.5 | 1.8 | 13.6 | 34.2 | 54.9 | 74.2 | 17.7 |
| 31.5 to 34.1 | 1.3 | 9.1 | 23.0 | 37.4 | 50.4 | 11.2 |
| 34.1 to 36.7 | 2.5 | 13.3 | 33.5 | 59.1 | 77.1 | 16.1 |
| 36.7 to 39.3 | 3.7 | 14.3 | 38.1 | 67.7 | 89.7 | 14.3 |
| 39.3 to 41.9 | 2.2 | 7.5 | 20.1 | 35.4 | 49.5 | 8.9 |
| 41.9 to 44.6 | 1.1 | 5.3 | 13.3 | 25.0 | 35.5 | 7.3 |
| 44.6 to 47.2 | 0.6 | 3.3 | 9.1 | 15.4 | 21.0 | 4.6 |
| 47.2 to 49.8 | 2.7 | 8.8 | 24.6 | 45.4 | 60.8 | 12.1 |
| 49.8 to 52.4 | 0.1 | 0.9 | 2.2 | 3.8 | 5.0 | 1.2 |
| 52.4 to 55.0 | 0.4 | 2.2 | 5.7 | 11.1 | 15.6 | 3.0 |
| 55.0 to 57.7 | 0.2 | 1.5 | 3.9 | 7.7 | 10.5 | 2.0 |
| 57.7 to 60.3 | 0.2 | 1.8 | 4.7 | 8.1 | 11.3 | 2.4 |
| 60.3 to 62.9 | 0.2 | 1.7 | 4.0 | 6.9 | 9.4 | 1.9 |
| 62.9 to 65.5 | 0.2 | 1.2 | 3.2 | 5.2 | 7.2 | 1.6 |
| 65.5 to 68.2 | 0.6 | 3.7 | 9.2 | 15.3 | 23.6 | 5.1 |
| 68.2 to 70.8 | 0.5 | 2.4 | 5.8 | 9.9 | 14.7 | 3.3 |
| 70.8 to 73.4 | 0.0 | 0.1 | 0.4 | 0.5 | 0.9 | 0.2 |
| 83.9 to 86.5 | 1.1 | 3.7 | 9.9 | 18.4 | 24.6 | 4.4 |
| 86.5 to 89.1 | 1.0 | 2.8 | 8.0 | 15.5 | 20.8 | 3.3 |
| 91.7 to 94.4 | 0.1 | 0.7 | 1.7 | 3.1 | 4.3 | 0.6 |
| 94.4 to 97.0 | 0.5 | 4.1 | 8.6 | 16.2 | 22.4 | 3.8 |
| 97.0 to 99.6 | 0.4 | 2.8 | 6.7 | 11.8 | 16.1 | 2.6 |
| 99.6 to 102.2 | 0.3 | 2.2 | 5.5 | 9.2 | 12.7 | 2.0 |
| 102.2 to 104.9 | 0.2 | 1.7 | 3.9 | 7.0 | 9.3 | 1.5 |
| 104.9 to 107.5 | 0.1 | 0.8 | 1.8 | 3.0 | 4.5 | 0.7 |
| 118.0 to 120.6 | 0.1 | 1.0 | 1.0 | 2.3 | 2.3 | 0.2 |

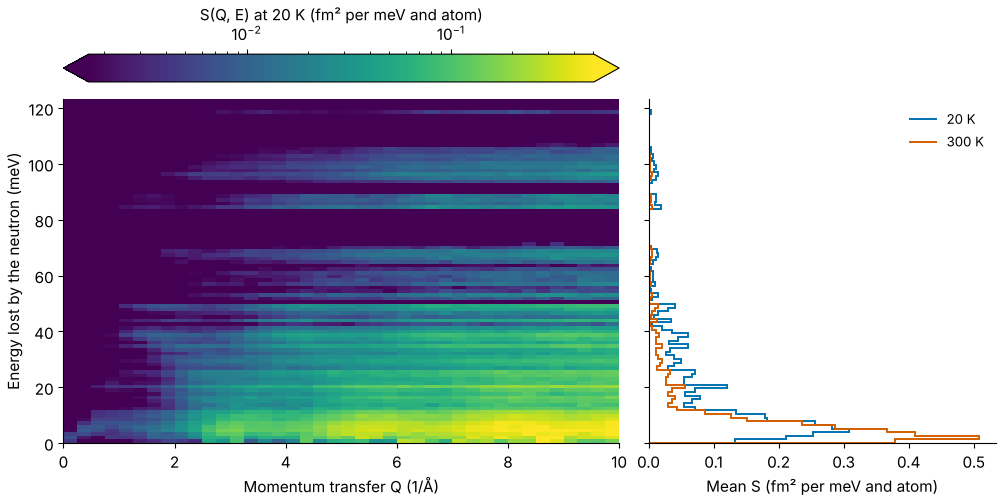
The coherent one-phonon scattering by a powder of ordering F1-1 at 20 K (left, on a logarithmic scale), and its mean over Q from 2 to 10 1/Å at two temperatures (right). The speckle comes from sampling 100 vectors in each shell of Q.

These are the peaks of the mean spectrum at 20 K. A peak is a bin, 1.31 meV wide, that stands over three combined standard errors above the dip between it and any higher one. The search starts after the first bin that lies wholly above 0.1 THz, and at most the ten highest are listed.

| Energy (meV) | THz | S (fm² per meV and atom) | Standard error of S over ten batches of directions |
| --- | --- | --- | --- |
| 4.6 | 1.11 | 0.3078 | ±0.0046 |
| 16.4 | 3.96 | 0.0797 | ±0.0005 |
| 20.3 | 4.91 | 0.1199 | ±0.0011 |
| 25.6 | 6.18 | 0.0711 | ±0.0011 |
| 29.5 | 7.13 | 0.0498 | ±0.0007 |
| 34.7 | 8.40 | 0.0603 | ±0.0008 |
| 38.7 | 9.35 | 0.0602 | ±0.0005 |
| 43.9 | 10.62 | 0.0342 | ±0.0004 |
| 49.2 | 11.88 | 0.0403 | ±0.0006 |
| 84.5 | 20.44 | 0.0188 | ±0.0003 |

### Ordering F1-10

The phonons are the learned potential's, from a supercell of 2976 atoms. In each of 40 shells of Q, 0.25 1/Å thick, 100 vectors were drawn at random. The table gives S(Q, E) in thousandths of fm² per meV and atom, averaged over ranges of Q in 1/Å. Empty rows are skipped. Below the optical modes the scattering comes from few of the vectors, and is the least sure. Warming fills the low modes, but its thermal factor also weakens every one-phonon line, so the warm spectrum can lie under the cold one at high energies.

| Energy (meV) | 20 K, Q 0 to 2 | 20 K, Q 2 to 4 | 20 K, Q 4 to 6 | 20 K, Q 6 to 8 | 20 K, Q 8 to 10 | 300 K, Q 2 to 10 |
| --- | --- | --- | --- | --- | --- | --- |
| 0.0 to 2.6 | 4.3 | 41.3 | 112.5 | 226.8 | 289.2 | 468.4 |
| 2.6 to 5.3 | 7.8 | 87.5 | 231.6 | 331.4 | 464.2 | 411.8 |
| 5.3 to 7.9 | 8.0 | 91.0 | 226.7 | 333.4 | 438.6 | 276.5 |
| 7.9 to 10.5 | 4.4 | 56.5 | 135.8 | 202.6 | 280.8 | 137.2 |
| 10.5 to 13.1 | 3.3 | 36.9 | 82.6 | 132.4 | 174.1 | 72.0 |
| 13.1 to 15.8 | 1.5 | 23.2 | 53.5 | 81.6 | 113.3 | 37.3 |
| 15.8 to 18.4 | 1.9 | 24.3 | 60.2 | 92.2 | 122.9 | 40.7 |
| 18.4 to 21.0 | 2.3 | 25.0 | 60.3 | 93.9 | 129.6 | 39.9 |
| 21.0 to 23.7 | 1.9 | 23.7 | 53.9 | 89.2 | 126.0 | 36.3 |
| 23.7 to 26.3 | 1.6 | 17.0 | 41.1 | 69.4 | 95.1 | 26.7 |
| 26.3 to 28.9 | 1.7 | 15.1 | 36.8 | 61.4 | 87.0 | 22.7 |
| 28.9 to 31.5 | 1.5 | 11.5 | 28.6 | 45.2 | 61.6 | 14.9 |
| 31.5 to 34.2 | 1.5 | 10.3 | 26.2 | 43.2 | 57.1 | 13.0 |
| 34.2 to 36.8 | 2.4 | 12.2 | 31.2 | 54.3 | 71.2 | 15.7 |
| 36.8 to 39.4 | 3.9 | 14.6 | 39.1 | 69.4 | 92.0 | 15.1 |
| 39.4 to 42.1 | 1.5 | 4.7 | 13.0 | 24.2 | 33.5 | 6.8 |
| 42.1 to 44.7 | 1.6 | 7.6 | 19.7 | 35.6 | 50.1 | 9.9 |
| 44.7 to 47.3 | 0.4 | 2.6 | 6.9 | 11.6 | 15.7 | 3.9 |
| 47.3 to 49.9 | 2.8 | 9.2 | 25.6 | 47.3 | 64.1 | 13.0 |
| 49.9 to 52.6 | 0.2 | 1.2 | 3.2 | 5.5 | 7.4 | 1.8 |
| 52.6 to 55.2 | 0.2 | 1.5 | 3.4 | 7.0 | 10.3 | 2.2 |
| 55.2 to 57.8 | 0.2 | 1.8 | 5.1 | 10.1 | 13.9 | 2.8 |
| 57.8 to 60.5 | 0.2 | 1.6 | 4.3 | 7.6 | 10.3 | 2.3 |
| 60.5 to 63.1 | 0.2 | 1.4 | 3.4 | 5.8 | 7.8 | 1.6 |
| 63.1 to 65.7 | 0.5 | 2.4 | 6.5 | 10.4 | 15.8 | 3.5 |
| 65.7 to 68.3 | 0.6 | 4.0 | 9.5 | 15.9 | 24.4 | 5.6 |
| 68.3 to 71.0 | 0.3 | 1.4 | 3.7 | 6.2 | 9.1 | 2.1 |
| 81.5 to 84.1 | 0.2 | 0.8 | 2.0 | 3.7 | 4.8 | 0.7 |
| 84.1 to 86.7 | 1.0 | 3.1 | 8.6 | 16.0 | 21.6 | 4.0 |
| 86.7 to 89.4 | 0.9 | 2.6 | 7.3 | 14.1 | 19.0 | 3.3 |
| 89.4 to 92.0 | 0.0 | 0.1 | 0.2 | 0.3 | 0.4 | 0.1 |
| 92.0 to 94.6 | 0.2 | 1.7 | 3.7 | 6.7 | 9.1 | 1.3 |
| 94.6 to 97.3 | 0.4 | 3.2 | 6.7 | 12.9 | 17.7 | 3.3 |
| 97.3 to 99.9 | 0.4 | 3.0 | 7.3 | 12.8 | 18.1 | 3.0 |
| 99.9 to 102.5 | 0.3 | 2.0 | 4.9 | 8.6 | 11.5 | 2.1 |
| 102.5 to 105.1 | 0.2 | 1.7 | 3.9 | 6.9 | 9.6 | 1.7 |
| 105.1 to 107.8 | 0.1 | 0.6 | 1.4 | 2.4 | 3.5 | 0.6 |
| 118.3 to 120.9 | 0.1 | 1.0 | 1.0 | 2.4 | 2.5 | 0.2 |

These are the peaks of the mean spectrum at 20 K. A peak is a bin, 1.31 meV wide, that stands over three combined standard errors above the dip between it and any higher one. The search starts after the first bin that lies wholly above 0.1 THz, and at most the ten highest are listed.

| Energy (meV) | THz | S (fm² per meV and atom) | Standard error of S over ten batches of directions |
| --- | --- | --- | --- |
| 4.6 | 1.11 | 0.3007 | ±0.0039 |
| 16.4 | 3.97 | 0.0915 | ±0.0010 |
| 20.4 | 4.93 | 0.0916 | ±0.0014 |
| 28.3 | 6.83 | 0.0648 | ±0.0012 |
| 34.8 | 8.42 | 0.0479 | ±0.0007 |
| 38.8 | 9.38 | 0.0552 | ±0.0004 |
| 44.0 | 10.65 | 0.0353 | ±0.0003 |
| 49.3 | 11.92 | 0.0383 | ±0.0004 |
| 67.7 | 16.37 | 0.0146 | ±0.0003 |
| 84.8 | 20.50 | 0.0150 | ±0.0003 |

### Limits

As a test, six supercells were drawn from the harmonic phonons' own distribution of displacements, with zero-point motion. This is the rms force that the harmonic constants miss in them, as a share of the whole, at the first of 100, 300 and 600 K where it passes 40%. The test's supercell is smaller than the phonons', and has harmonic constants of its own. A large share need not shift an element's mean frequency much.

| T (K) | All atoms of ordering F1-1 | F | V | Cr | Ge |
| --- | --- | --- | --- | --- | --- |
| 300 | 41% | 48% | 29% | 27% | 24% |

| T (K) | All atoms of ordering F1-10 | F | V | Cr | Ge |
| --- | --- | --- | --- | --- | --- |
| 300 | 43% | 50% | 31% | 27% | 27% |

The bars cover the sampling alone. Incoherent scattering, absorption, scattering by several phonons and the modes' widths are left out, as is which Q and E an instrument can reach. With the force constants interpolated between the supercell's own wave vectors, ordering F1-1 has imaginary modes down to 0.26i THz, which are left out of any sum that meets them. At q = (−1/25, 6/25, −9/25) in the conventional cell's reciprocal axes, interpolation gives 0.26i THz, and a supercell that holds that wave vector gives 0.30 THz. So that mode is an artefact of the interpolation. With the force constants interpolated between the supercell's own wave vectors, ordering F1-10 has imaginary modes down to 0.32i THz, which are left out of any sum that meets them. At q = (−1/25, 6/25, −9/25) in the conventional cell's reciprocal axes, interpolation gives 0.32i THz, and a supercell that holds that wave vector gives 0.31 THz. So that mode is an artefact of the interpolation. False softness tends to overstate the atoms' thermal motion, and makes other values that hang on the lowest modes less sure. In ordering F1-1 41% of the rms force at 300 K isn't harmonic, so its values at that temperature and above are rough. In ordering F1-10 43% of the rms force at 300 K isn't harmonic, so its values at that temperature and above are rough. No separate long-range electric term is added to the phonons, so the splitting of longitudinal from transverse optical modes is missing at Γ and rough near it. The potential has no spins, and magnetic scattering is left out.

## Local structure and the atoms' vibrations of polymorph F1

The phonons here are calculated in the learned interatomic potential that was used for the structure search.

Total scattering and X-ray absorption fine structure see distances between atoms, blurred by vibration. Neighbours tend to move together, so the blur is less than their separate motions would give. For two atoms joined by the unit vector d, the mean square relative displacement is σ² = d·U₁·d + d·U₂·d − 2⟨(d·u₁)(d·u₂)⟩, where U is an atom's own mean square displacement and the last term is summed over all the phonons with their phases.

Polymorph F1 is an ensemble of orderings. This covers ordering F1-1 (P1, 48 atoms) and ordering F1-10 (P1, 48 atoms), which stand for 86% and 14% of its weight at 300 K, each for itself and for any uncalculated orderings that are assigned to it.

### Ordering F1-1

The phonons are the learned potential's, from a supercell of 2976 atoms and a mesh of 12×6×4 wave vectors. Distances are those of its static structure, with no thermal expansion.

#### Near contacts

Each row is a set of contacts that symmetry makes equal, in the first shell of its two elements. Two elements are listed if their shortest distance is within 1.25 times the larger of their nearest-neighbour distances. A shell ends at the widest gap in their distances that begins within 1.35 times the shortest. σ² is in Å². The last column is the share of the two atoms' separate motion at 300 K that their moving together removes.

| Pair | Length (Å) | In the primitive cell | σ² at 20 K | σ² at 100 K | σ² at 200 K | σ² at 300 K | σ² at 450 K | σ² at 600 K | Correlation |
| --- | --- | --- | --- | --- | --- | --- | --- | --- | --- |
| F–F | 1.410 | 1 | 0.0019 | 0.0019 | 0.0019 | 0.0019 | 0.0020 | 0.0023 | 99% |
| V–F | 1.681 | 1 | 0.0015 | 0.0015 | 0.0015 | 0.0016 | 0.0018 | 0.0020 | 97% |
| V–F | 1.681 | 1 | 0.0015 | 0.0015 | 0.0015 | 0.0016 | 0.0018 | 0.0020 | 97% |
| V–F | 1.683 | 1 | 0.0015 | 0.0015 | 0.0015 | 0.0016 | 0.0018 | 0.0021 | 96% |
| V–F | 1.683 | 1 | 0.0015 | 0.0015 | 0.0015 | 0.0016 | 0.0018 | 0.0020 | 95% |
| V–F | 1.692 | 1 | 0.0016 | 0.0016 | 0.0016 | 0.0016 | 0.0019 | 0.0021 | 97% |
| V–F | 1.693 | 1 | 0.0016 | 0.0016 | 0.0016 | 0.0017 | 0.0019 | 0.0022 | 97% |
| V–F | 1.695 | 1 | 0.0016 | 0.0016 | 0.0016 | 0.0017 | 0.0019 | 0.0022 | 97% |
| V–F | 1.699 | 1 | 0.0016 | 0.0016 | 0.0016 | 0.0017 | 0.0019 | 0.0022 | 96% |
| V–F | 1.703 | 1 | 0.0016 | 0.0016 | 0.0016 | 0.0017 | 0.0019 | 0.0022 | 97% |
| V–F | 1.709 | 1 | 0.0016 | 0.0016 | 0.0016 | 0.0017 | 0.0019 | 0.0022 | 97% |
| V–F | 1.711 | 1 | 0.0016 | 0.0016 | 0.0016 | 0.0017 | 0.0019 | 0.0023 | 97% |
| V–F | 1.715 | 1 | 0.0016 | 0.0016 | 0.0016 | 0.0017 | 0.0020 | 0.0023 | 97% |
| V–F | 1.721 | 1 | 0.0016 | 0.0016 | 0.0017 | 0.0018 | 0.0020 | 0.0024 | 97% |
| V–F | 1.722 | 1 | 0.0016 | 0.0016 | 0.0017 | 0.0018 | 0.0020 | 0.0024 | 97% |
| V–F | 1.725 | 1 | 0.0016 | 0.0017 | 0.0017 | 0.0018 | 0.0020 | 0.0024 | 98% |
| V–F | 1.731 | 1 | 0.0017 | 0.0017 | 0.0017 | 0.0018 | 0.0021 | 0.0025 | 97% |
| V–F | 1.958 | 1 | 0.0031 | 0.0033 | 0.0041 | 0.0051 | 0.0070 | 0.0089 | 93% |
| V–F | 1.966 | 1 | 0.0032 | 0.0034 | 0.0042 | 0.0053 | 0.0072 | 0.0092 | 88% |
| V–F | 1.969 | 1 | 0.0032 | 0.0034 | 0.0042 | 0.0053 | 0.0072 | 0.0092 | 91% |
| V–F | 1.984 | 1 | 0.0033 | 0.0035 | 0.0045 | 0.0057 | 0.0078 | 0.0101 | 91% |
| V–F | 2.008 | 1 | 0.0031 | 0.0033 | 0.0041 | 0.0052 | 0.0070 | 0.0090 | 85% |
| V–F | 2.015 | 1 | 0.0031 | 0.0034 | 0.0042 | 0.0053 | 0.0072 | 0.0093 | 86% |
| V–F | 2.022 | 1 | 0.0032 | 0.0034 | 0.0042 | 0.0054 | 0.0074 | 0.0095 | 90% |
| V–F | 2.025 | 1 | 0.0032 | 0.0034 | 0.0043 | 0.0054 | 0.0074 | 0.0096 | 89% |
| Cr–F | 1.683 | 1 | 0.0016 | 0.0016 | 0.0016 | 0.0017 | 0.0019 | 0.0022 | 98% |
| Cr–F | 1.684 | 1 | 0.0016 | 0.0016 | 0.0016 | 0.0017 | 0.0019 | 0.0022 | 96% |
| Cr–F | 1.687 | 1 | 0.0016 | 0.0016 | 0.0016 | 0.0017 | 0.0019 | 0.0022 | 96% |
| Cr–F | 1.690 | 1 | 0.0016 | 0.0016 | 0.0016 | 0.0017 | 0.0020 | 0.0023 | 98% |
| Cr–F | 1.695 | 1 | 0.0016 | 0.0016 | 0.0016 | 0.0017 | 0.0019 | 0.0022 | 96% |
| Cr–F | 1.695 | 1 | 0.0016 | 0.0016 | 0.0016 | 0.0017 | 0.0019 | 0.0022 | 95% |
| Cr–F | 1.696 | 1 | 0.0016 | 0.0016 | 0.0016 | 0.0017 | 0.0019 | 0.0022 | 96% |
| Cr–F | 1.697 | 1 | 0.0016 | 0.0016 | 0.0016 | 0.0017 | 0.0019 | 0.0022 | 96% |
| Cr–F | 1.986 | 1 | 0.0029 | 0.0030 | 0.0036 | 0.0044 | 0.0059 | 0.0075 | 89% |
| Cr–F | 1.986 | 1 | 0.0028 | 0.0030 | 0.0035 | 0.0044 | 0.0059 | 0.0075 | 89% |
| Cr–F | 1.996 | 1 | 0.0029 | 0.0031 | 0.0037 | 0.0046 | 0.0062 | 0.0079 | 89% |
| Cr–F | 2.001 | 1 | 0.0030 | 0.0031 | 0.0038 | 0.0047 | 0.0064 | 0.0081 | 87% |
| Ge–F | 1.703 | 1 | 0.0015 | 0.0015 | 0.0016 | 0.0016 | 0.0019 | 0.0022 | 96% |
| Ge–F | 1.709 | 1 | 0.0016 | 0.0016 | 0.0016 | 0.0017 | 0.0019 | 0.0023 | 96% |
| Ge–F | 1.710 | 1 | 0.0016 | 0.0016 | 0.0016 | 0.0017 | 0.0020 | 0.0023 | 96% |
| Ge–F | 1.716 | 1 | 0.0016 | 0.0016 | 0.0016 | 0.0017 | 0.0020 | 0.0024 | 96% |
| Ge–F | 1.830 | 1 | 0.0022 | 0.0023 | 0.0025 | 0.0029 | 0.0037 | 0.0046 | 92% |
| Ge–F | 1.836 | 1 | 0.0023 | 0.0023 | 0.0025 | 0.0030 | 0.0038 | 0.0048 | 92% |
| Ge–F | 1.839 | 1 | 0.0023 | 0.0023 | 0.0026 | 0.0030 | 0.0039 | 0.0049 | 92% |
| Ge–F | 1.843 | 1 | 0.0023 | 0.0024 | 0.0026 | 0.0031 | 0.0040 | 0.0050 | 92% |
| Ge–F | 1.843 | 1 | 0.0024 | 0.0024 | 0.0027 | 0.0032 | 0.0041 | 0.0051 | 92% |
| Ge–F | 1.846 | 1 | 0.0024 | 0.0024 | 0.0027 | 0.0032 | 0.0042 | 0.0052 | 92% |
| Ge–F | 1.851 | 1 | 0.0024 | 0.0025 | 0.0028 | 0.0034 | 0.0044 | 0.0055 | 91% |
| Ge–F | 1.854 | 1 | 0.0025 | 0.0025 | 0.0029 | 0.0034 | 0.0045 | 0.0057 | 91% |

Where a shell is narrow, a measurement sees its thermal σ² and the static variance of its lengths added together. By kind, and split at any gap of over 0.2 Å, these are:

| Pair | Contacts in the primitive cell | Mean length (Å) | Static variance (Å²) | Thermal σ² at 20 K (Å²) | At 300 K | Range of lengths (Å) | Range of σ² at 300 K |
| --- | --- | --- | --- | --- | --- | --- | --- |
| F–F | 1 | 1.410 | 0.0000 | 0.0019 | 0.0019 | 1.410 to 1.410 | 0.0019 to 0.0019 |
| V–F from 1.68 Å | 16 | 1.703 | 0.0003 | 0.0016 | 0.0017 | 1.681 to 1.731 | 0.0016 to 0.0018 |
| V–F from 1.96 Å | 8 | 1.993 | 0.0006 | 0.0032 | 0.0053 | 1.958 to 2.025 | 0.0051 to 0.0057 |
| Cr–F from 1.68 Å | 8 | 1.691 | 0.0000 | 0.0016 | 0.0017 | 1.683 to 1.697 | 0.0017 to 0.0017 |
| Cr–F from 1.99 Å | 4 | 1.992 | 0.0000 | 0.0029 | 0.0045 | 1.986 to 2.001 | 0.0044 to 0.0047 |
| Ge–F | 12 | 1.798 | 0.0040 | 0.0021 | 0.0027 | 1.703 to 1.854 | 0.0016 to 0.0034 |

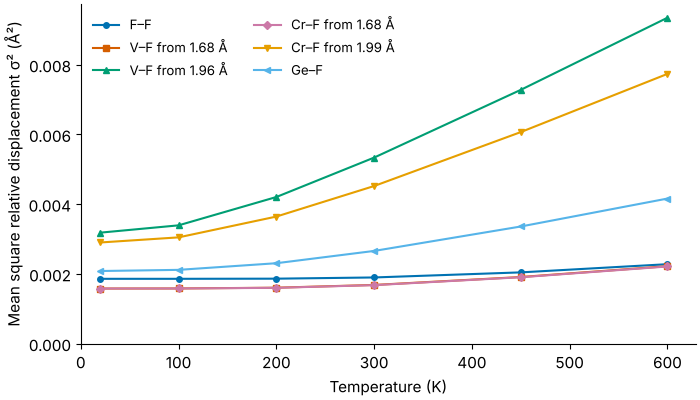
The mean σ² of each kind of near contact in ordering F1-1. A stiff bond has a small value that rises slowly.

#### Pair distribution

Every pair within 13.5 Å adds a Gaussian of variance σ² at its distance. With ρᵢⱼ(r) the pairs of two elements per Å and per atom, each counted from both of its atoms, ρ the atoms per Å³ and w an element's weight, G(r) = Σ wᵢ·wⱼ·ρᵢⱼ(r)/(⟨w⟩²·r) − 4πr·ρ. Here ρ = 1/13.652. For X-rays w is taken as the atomic number, and for neutrons it is the natural element's scattering length in pymatgen's table. That length is negative for V, whose pairs with the other elements give negative peaks. At 300 K, in 1/Å²:

| r (Å) | X-rays | neutrons |
| --- | --- | --- |
| 1.20 | −1.10 | −1.10 |
| 1.30 | −1.19 | −1.18 |
| 1.40 | −1.13 | −0.97 |
| 1.50 | −1.36 | −1.34 |
| 1.60 | −0.78 | −1.30 |
| 1.70 | 8.67 | 1.26 |
| 1.80 | 1.20 | 0.22 |
| 1.90 | 0.76 | −0.35 |
| 2.00 | 0.26 | −1.48 |
| 2.10 | −1.24 | −1.83 |
| 2.20 | −1.91 | −1.86 |
| 2.30 | −1.58 | −1.02 |
| 2.40 | −0.22 | 1.84 |
| 2.50 | 1.29 | 5.02 |
| 2.60 | 0.78 | 4.08 |
| 2.70 | −0.52 | 1.52 |
| 2.80 | −1.08 | 0.47 |
| 2.90 | −1.31 | 0.08 |
| 3.00 | −1.48 | −0.26 |
| 3.10 | −1.50 | −0.53 |
| 3.20 | −1.27 | −0.63 |
| 3.30 | −0.85 | −0.43 |
| 3.40 | −0.60 | −0.52 |
| 3.50 | 0.13 | −0.99 |
| 3.60 | 1.64 | −0.49 |
| 3.70 | 1.49 | −0.11 |
| 3.80 | 0.30 | −0.92 |
| 3.90 | −0.45 | −1.31 |
| 4.00 | −0.52 | −1.34 |
| 4.10 | −0.05 | −1.00 |
| 4.20 | 0.66 | −0.36 |
| 4.30 | 0.84 | 0.09 |
| 4.40 | 0.66 | 0.47 |
| 4.50 | 0.45 | 0.91 |
| 4.60 | 0.08 | 1.06 |
| 4.70 | −0.18 | 0.92 |
| 4.80 | −0.27 | 0.64 |
| 4.90 | −0.35 | 0.34 |
| 5.00 | −0.44 | 0.17 |
| 5.10 | −0.21 | 0.31 |
| 5.20 | 0.63 | 0.76 |
| 5.30 | 1.47 | 0.98 |
| 5.40 | 1.39 | 0.66 |
| 5.50 | 0.65 | 0.12 |
| 5.60 | 0.04 | −0.31 |
| 5.70 | −0.43 | −0.65 |
| 5.80 | −0.77 | −0.88 |
| 5.90 | −0.87 | −0.93 |
| 6.00 | −0.81 | −0.83 |
| 6.10 | −0.80 | −0.77 |
| 6.20 | −0.91 | −0.88 |
| 6.30 | −0.99 | −0.98 |
| 6.40 | −0.91 | −0.93 |
| 6.50 | −0.66 | −0.75 |
| 6.60 | −0.26 | −0.44 |
| 6.70 | 0.18 | 0.03 |
| 6.80 | 0.48 | 0.55 |
| 6.90 | 0.51 | 0.95 |
| 7.00 | 0.38 | 1.12 |
| 7.10 | 0.28 | 1.02 |
| 7.20 | 0.28 | 0.79 |
| 7.30 | 0.17 | 0.58 |
| 7.40 | −0.02 | 0.43 |
| 7.50 | −0.08 | 0.30 |
| 7.60 | −0.02 | 0.12 |
| 7.70 | 0.06 | −0.07 |
| 7.80 | 0.14 | −0.20 |
| 7.90 | 0.23 | −0.23 |
| 8.00 | 0.29 | −0.19 |

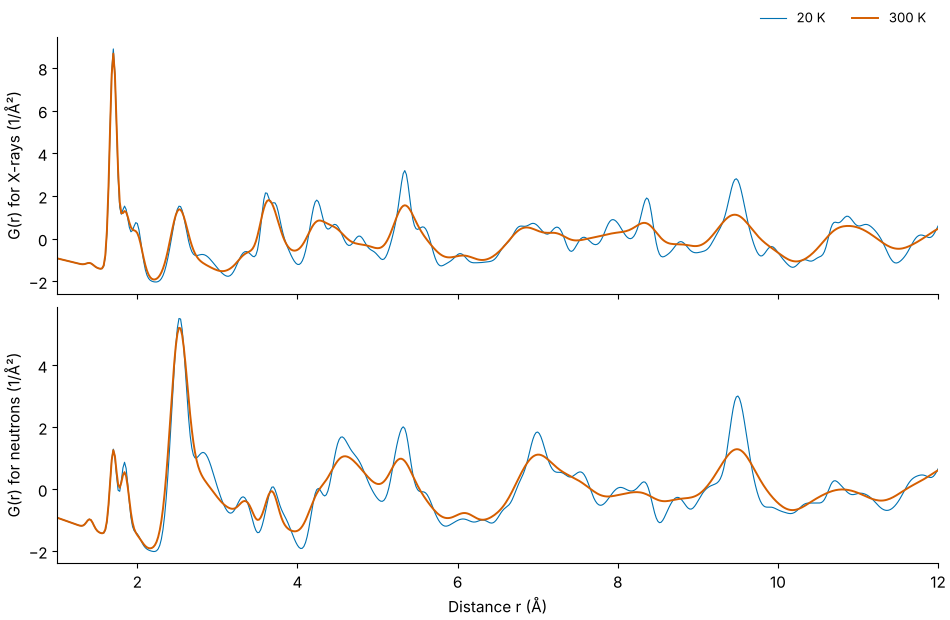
The reduced pair distribution function of ordering F1-1 at 20 and 300 K, weighted for X-rays and for neutrons. The peaks' widths come from harmonic vibration alone, with no instrument's blur.

#### Kinetic energies and isotopes

An atom's kinetic energy K is half of its share of every mode's energy, and its mean force constant is its mass times its mean square angular frequency. K exceeds the classical 3kT/2 by an amount that, when hot, goes as the force constant over the mass, so among one element's sites the stiffest draws the heavy isotopes most. Modes too soft to count elsewhere are given their classical energy here. For a nominal isotope one unit heavier than the element's mean mass m, whether or not it has one, ln β = (K/kT − 3/2)/(m + 1), to first order in the mass. For the first site below at 300 K that is (50.328/25.852 − 1.5)/(19.00 + 1) = 22.34×10⁻³. Between two phases at equilibrium the difference of their 1000 ln β is the vibrational part of the fractionation, per thousand. In the heaviest elements the nucleus's size matters more.

| Element | Atoms | Nearest neighbour (Å) | K at 20 K (meV) | K at 300 K | K at 600 K | Force constant (N/m) | 1000 ln β at 300 K | At 600 K |
| --- | --- | --- | --- | --- | --- | --- | --- | --- |
| F | 1 | 1.709 | 31.298 | 50.328 | 84.006 | 203 | 22.34 | 6.24 |
| F | 1 | 1.830 | 32.826 | 49.270 | 83.143 | 172 | 20.29 | 5.40 |
| F | 1 | 1.836 | 33.129 | 49.371 | 83.192 | 174 | 20.49 | 5.45 |
| F | 1 | 1.693 | 30.801 | 50.383 | 84.069 | 206 | 22.45 | 6.30 |
| F | 1 | 1.699 | 30.668 | 50.214 | 83.956 | 202 | 22.12 | 6.19 |
| F | 1 | 1.716 | 33.497 | 50.631 | 84.071 | 204 | 22.93 | 6.30 |
| F | 1 | 1.843 | 32.877 | 49.227 | 83.113 | 171 | 20.21 | 5.37 |
| F | 1 | 1.683 | 32.613 | 50.743 | 84.215 | 209 | 23.14 | 6.44 |
| F | 1 | 1.695 | 30.968 | 50.233 | 83.954 | 202 | 22.16 | 6.19 |
| F | 1 | 1.839 | 32.682 | 49.152 | 83.074 | 170 | 20.07 | 5.34 |
| F | 1 | 1.843 | 32.199 | 48.822 | 82.886 | 164 | 19.43 | 5.15 |
| F | 1 | 1.697 | 30.898 | 50.192 | 83.929 | 201 | 22.08 | 6.16 |
| F | 1 | 1.684 | 33.236 | 50.871 | 84.275 | 211 | 23.39 | 6.50 |
| F | 1 | 1.681 | 31.593 | 50.864 | 84.380 | 216 | 23.38 | 6.60 |
| F | 1 | 1.696 | 31.177 | 50.288 | 83.982 | 202 | 22.26 | 6.22 |
| F | 1 | 1.715 | 31.974 | 50.239 | 83.920 | 200 | 22.17 | 6.15 |
| F | 1 | 1.687 | 31.981 | 50.328 | 83.981 | 202 | 22.34 | 6.21 |
| F | 1 | 1.681 | 31.608 | 50.875 | 84.387 | 216 | 23.40 | 6.61 |
| F | 1 | 1.695 | 31.468 | 50.343 | 84.009 | 203 | 22.37 | 6.24 |
| F | 1 | 1.709 | 33.498 | 50.745 | 84.154 | 207 | 23.15 | 6.38 |
| F | 1 | 1.854 | 31.446 | 48.523 | 82.730 | 159 | 18.85 | 5.00 |
| F | 1 | 1.725 | 31.136 | 49.893 | 83.703 | 193 | 21.50 | 5.94 |
| F | 1 | 1.958 | 29.566 | 47.512 | 82.161 | 141 | 16.89 | 4.45 |
| F | 1 | 1.851 | 31.538 | 48.545 | 82.740 | 160 | 18.89 | 5.01 |
| F | 1 | 1.703 | 32.373 | 50.504 | 84.051 | 204 | 22.68 | 6.28 |
| F | 1 | 1.966 | 29.819 | 47.620 | 82.220 | 143 | 17.10 | 4.51 |
| F | 1 | 1.410 | 21.204 | 47.884 | 82.999 | 177 | 17.61 | 5.26 |
| F | 1 | 1.410 | 19.970 | 47.716 | 82.914 | 175 | 17.29 | 5.18 |
| F | 1 | 1.710 | 32.971 | 50.590 | 84.075 | 204 | 22.85 | 6.31 |
| F | 1 | 1.690 | 31.987 | 50.241 | 83.916 | 200 | 22.17 | 6.15 |
| F | 1 | 1.711 | 32.526 | 50.632 | 84.147 | 207 | 22.93 | 6.37 |
| F | 1 | 1.846 | 32.138 | 48.781 | 82.862 | 163 | 19.35 | 5.13 |
| F | 1 | 1.721 | 30.422 | 49.629 | 83.571 | 189 | 20.99 | 5.82 |
| F | 1 | 1.703 | 31.807 | 50.614 | 84.177 | 209 | 22.89 | 6.40 |
| F | 1 | 1.695 | 30.851 | 50.374 | 84.058 | 205 | 22.43 | 6.29 |
| F | 1 | 1.683 | 31.400 | 50.848 | 84.372 | 216 | 23.35 | 6.59 |
| F | 1 | 1.731 | 30.632 | 49.618 | 83.534 | 187 | 20.97 | 5.78 |
| F | 1 | 1.722 | 31.588 | 50.032 | 83.792 | 196 | 21.77 | 6.03 |
| F | 1 | 1.692 | 31.161 | 50.529 | 84.155 | 208 | 22.73 | 6.38 |
| F | 1 | 1.683 | 31.550 | 50.922 | 84.416 | 217 | 23.49 | 6.63 |
| V | 1 | 1.681 | 37.849 | 55.059 | 86.848 | 792 | 12.12 | 3.46 |
| V | 1 | 1.693 | 37.264 | 54.481 | 86.463 | 757 | 11.69 | 3.32 |
| V | 1 | 1.683 | 37.860 | 54.979 | 86.799 | 788 | 12.06 | 3.44 |
| V | 1 | 1.692 | 37.236 | 54.409 | 86.404 | 752 | 11.64 | 3.29 |
| Cr | 1 | 1.684 | 37.805 | 54.685 | 86.578 | 783 | 11.61 | 3.29 |
| Cr | 1 | 1.683 | 37.850 | 54.744 | 86.610 | 786 | 11.65 | 3.30 |
| Ge | 1 | 1.709 | 28.867 | 48.229 | 82.708 | 614 | 4.97 | 1.35 |
| Ge | 1 | 1.703 | 28.808 | 48.194 | 82.689 | 612 | 4.95 | 1.35 |

### Ordering F1-10

The phonons are the learned potential's, from a supercell of 2976 atoms and a mesh of 12×6×4 wave vectors. Distances are those of its static structure, with no thermal expansion.

#### Near contacts

Each row is a set of contacts that symmetry makes equal, in the first shell of its two elements. Two elements are listed if their shortest distance is within 1.25 times the larger of their nearest-neighbour distances. A shell ends at the widest gap in their distances that begins within 1.35 times the shortest. σ² is in Å². The last column is the share of the two atoms' separate motion at 300 K that their moving together removes.

| Pair | Length (Å) | In the primitive cell | σ² at 20 K | σ² at 100 K | σ² at 200 K | σ² at 300 K | σ² at 450 K | σ² at 600 K | Correlation |
| --- | --- | --- | --- | --- | --- | --- | --- | --- | --- |
| F–F | 1.409 | 1 | 0.0019 | 0.0019 | 0.0019 | 0.0019 | 0.0020 | 0.0023 | 99% |
| V–F | 1.681 | 1 | 0.0015 | 0.0015 | 0.0015 | 0.0016 | 0.0018 | 0.0020 | 96% |
| V–F | 1.681 | 1 | 0.0015 | 0.0015 | 0.0015 | 0.0016 | 0.0018 | 0.0020 | 97% |
| V–F | 1.681 | 1 | 0.0015 | 0.0015 | 0.0015 | 0.0016 | 0.0018 | 0.0020 | 95% |
| V–F | 1.683 | 1 | 0.0015 | 0.0015 | 0.0015 | 0.0016 | 0.0018 | 0.0021 | 96% |
| V–F | 1.687 | 1 | 0.0015 | 0.0015 | 0.0015 | 0.0016 | 0.0018 | 0.0021 | 96% |
| V–F | 1.687 | 1 | 0.0015 | 0.0015 | 0.0016 | 0.0016 | 0.0018 | 0.0021 | 95% |
| V–F | 1.698 | 1 | 0.0016 | 0.0016 | 0.0016 | 0.0017 | 0.0019 | 0.0022 | 97% |
| V–F | 1.704 | 1 | 0.0016 | 0.0016 | 0.0016 | 0.0017 | 0.0019 | 0.0022 | 96% |
| V–F | 1.704 | 1 | 0.0016 | 0.0016 | 0.0016 | 0.0017 | 0.0019 | 0.0022 | 97% |
| V–F | 1.709 | 1 | 0.0016 | 0.0016 | 0.0016 | 0.0017 | 0.0019 | 0.0022 | 96% |
| V–F | 1.710 | 1 | 0.0016 | 0.0016 | 0.0016 | 0.0017 | 0.0019 | 0.0022 | 97% |
| V–F | 1.712 | 1 | 0.0016 | 0.0016 | 0.0016 | 0.0017 | 0.0019 | 0.0023 | 97% |
| V–F | 1.715 | 1 | 0.0016 | 0.0016 | 0.0016 | 0.0017 | 0.0020 | 0.0023 | 97% |
| V–F | 1.715 | 1 | 0.0016 | 0.0016 | 0.0016 | 0.0017 | 0.0020 | 0.0023 | 96% |
| V–F | 1.720 | 1 | 0.0016 | 0.0016 | 0.0017 | 0.0018 | 0.0020 | 0.0023 | 97% |
| V–F | 1.731 | 1 | 0.0017 | 0.0017 | 0.0017 | 0.0018 | 0.0021 | 0.0025 | 97% |
| V–F | 1.951 | 1 | 0.0029 | 0.0031 | 0.0036 | 0.0045 | 0.0060 | 0.0076 | 90% |
| V–F | 1.955 | 1 | 0.0030 | 0.0031 | 0.0037 | 0.0045 | 0.0061 | 0.0077 | 93% |
| V–F | 2.008 | 1 | 0.0031 | 0.0033 | 0.0041 | 0.0051 | 0.0069 | 0.0089 | 87% |
| V–F | 2.013 | 1 | 0.0031 | 0.0033 | 0.0042 | 0.0053 | 0.0072 | 0.0092 | 85% |
| V–F | 2.015 | 1 | 0.0032 | 0.0034 | 0.0042 | 0.0053 | 0.0073 | 0.0093 | 85% |
| V–F | 2.019 | 1 | 0.0032 | 0.0034 | 0.0042 | 0.0054 | 0.0074 | 0.0095 | 85% |
| V–F | 2.023 | 1 | 0.0032 | 0.0034 | 0.0043 | 0.0054 | 0.0074 | 0.0095 | 89% |
| V–F | 2.026 | 1 | 0.0032 | 0.0034 | 0.0043 | 0.0055 | 0.0075 | 0.0096 | 88% |
| Cr–F | 1.683 | 1 | 0.0016 | 0.0016 | 0.0016 | 0.0017 | 0.0019 | 0.0022 | 97% |
| Cr–F | 1.690 | 1 | 0.0016 | 0.0016 | 0.0016 | 0.0017 | 0.0020 | 0.0023 | 97% |
| Cr–F | 1.691 | 1 | 0.0016 | 0.0016 | 0.0016 | 0.0017 | 0.0020 | 0.0023 | 97% |
| Cr–F | 1.697 | 1 | 0.0016 | 0.0016 | 0.0016 | 0.0017 | 0.0019 | 0.0022 | 96% |
| Cr–F | 1.699 | 1 | 0.0016 | 0.0016 | 0.0016 | 0.0017 | 0.0019 | 0.0022 | 97% |
| Cr–F | 1.700 | 1 | 0.0016 | 0.0016 | 0.0016 | 0.0017 | 0.0019 | 0.0022 | 97% |
| Cr–F | 1.701 | 1 | 0.0016 | 0.0016 | 0.0016 | 0.0017 | 0.0019 | 0.0022 | 95% |
| Cr–F | 1.702 | 1 | 0.0017 | 0.0017 | 0.0017 | 0.0018 | 0.0021 | 0.0024 | 96% |
| Cr–F | 1.954 | 1 | 0.0029 | 0.0030 | 0.0036 | 0.0044 | 0.0059 | 0.0075 | 93% |
| Cr–F | 1.960 | 1 | 0.0030 | 0.0031 | 0.0037 | 0.0045 | 0.0061 | 0.0078 | 93% |
| Cr–F | 1.980 | 1 | 0.0028 | 0.0030 | 0.0035 | 0.0043 | 0.0057 | 0.0073 | 87% |
| Cr–F | 1.991 | 1 | 0.0029 | 0.0030 | 0.0036 | 0.0045 | 0.0060 | 0.0077 | 88% |
| Ge–F | 1.702 | 1 | 0.0015 | 0.0015 | 0.0016 | 0.0016 | 0.0019 | 0.0022 | 96% |
| Ge–F | 1.708 | 1 | 0.0016 | 0.0016 | 0.0016 | 0.0017 | 0.0019 | 0.0023 | 96% |
| Ge–F | 1.709 | 1 | 0.0016 | 0.0016 | 0.0016 | 0.0017 | 0.0019 | 0.0023 | 96% |
| Ge–F | 1.714 | 1 | 0.0016 | 0.0016 | 0.0016 | 0.0017 | 0.0020 | 0.0024 | 96% |
| Ge–F | 1.841 | 1 | 0.0023 | 0.0024 | 0.0027 | 0.0031 | 0.0041 | 0.0051 | 91% |
| Ge–F | 1.843 | 1 | 0.0024 | 0.0024 | 0.0027 | 0.0032 | 0.0042 | 0.0053 | 91% |
| Ge–F | 1.843 | 1 | 0.0023 | 0.0024 | 0.0026 | 0.0031 | 0.0040 | 0.0050 | 92% |
| Ge–F | 1.844 | 1 | 0.0024 | 0.0024 | 0.0028 | 0.0033 | 0.0043 | 0.0054 | 91% |
| Ge–F | 1.845 | 1 | 0.0024 | 0.0024 | 0.0027 | 0.0032 | 0.0042 | 0.0052 | 91% |
| Ge–F | 1.846 | 1 | 0.0023 | 0.0024 | 0.0027 | 0.0031 | 0.0041 | 0.0051 | 91% |
| Ge–F | 1.847 | 1 | 0.0024 | 0.0025 | 0.0028 | 0.0033 | 0.0043 | 0.0054 | 91% |
| Ge–F | 1.847 | 1 | 0.0024 | 0.0025 | 0.0028 | 0.0033 | 0.0043 | 0.0055 | 90% |

Where a shell is narrow, a measurement sees its thermal σ² and the static variance of its lengths added together. By kind, and split at any gap of over 0.2 Å, these are:

| Pair | Contacts in the primitive cell | Mean length (Å) | Static variance (Å²) | Thermal σ² at 20 K (Å²) | At 300 K | Range of lengths (Å) | Range of σ² at 300 K |
| --- | --- | --- | --- | --- | --- | --- | --- |
| F–F | 1 | 1.409 | 0.0000 | 0.0019 | 0.0019 | 1.409 to 1.409 | 0.0019 to 0.0019 |
| V–F from 1.68 Å | 16 | 1.701 | 0.0002 | 0.0016 | 0.0017 | 1.681 to 1.731 | 0.0016 to 0.0018 |
| V–F from 1.95 Å | 8 | 2.001 | 0.0008 | 0.0031 | 0.0051 | 1.951 to 2.026 | 0.0045 to 0.0055 |
| Cr–F from 1.68 Å | 8 | 1.695 | 0.0000 | 0.0016 | 0.0017 | 1.683 to 1.702 | 0.0017 to 0.0018 |
| Cr–F from 1.95 Å | 4 | 1.971 | 0.0002 | 0.0029 | 0.0044 | 1.954 to 1.991 | 0.0043 to 0.0045 |
| Ge–F | 12 | 1.799 | 0.0041 | 0.0021 | 0.0027 | 1.702 to 1.847 | 0.0016 to 0.0033 |

#### Pair distribution

Every pair within 13.5 Å adds a Gaussian of variance σ² at its distance. With ρᵢⱼ(r) the pairs of two elements per Å and per atom, each counted from both of its atoms, ρ the atoms per Å³ and w an element's weight, G(r) = Σ wᵢ·wⱼ·ρᵢⱼ(r)/(⟨w⟩²·r) − 4πr·ρ. Here ρ = 1/13.666. For X-rays w is taken as the atomic number, and for neutrons it is the natural element's scattering length in pymatgen's table. That length is negative for V, whose pairs with the other elements give negative peaks. At 300 K, in 1/Å²:

| r (Å) | X-rays | neutrons |
| --- | --- | --- |
| 1.20 | −1.10 | −1.10 |
| 1.30 | −1.19 | −1.18 |
| 1.40 | −1.13 | −0.97 |
| 1.50 | −1.36 | −1.34 |
| 1.60 | −0.80 | −1.32 |
| 1.70 | 8.76 | 1.28 |
| 1.80 | 1.11 | 0.19 |
| 1.90 | 0.89 | −0.23 |
| 2.00 | 0.20 | −1.51 |
| 2.10 | −1.25 | −1.88 |
| 2.20 | −1.90 | −1.87 |
| 2.30 | −1.58 | −1.02 |
| 2.40 | −0.22 | 1.84 |
| 2.50 | 1.29 | 5.01 |
| 2.60 | 0.79 | 4.09 |
| 2.70 | −0.52 | 1.52 |
| 2.80 | −1.08 | 0.48 |
| 2.90 | −1.30 | 0.09 |
| 3.00 | −1.47 | −0.26 |
| 3.10 | −1.50 | −0.55 |
| 3.20 | −1.28 | −0.68 |
| 3.30 | −0.84 | −0.48 |
| 3.40 | −0.62 | −0.53 |
| 3.50 | −0.02 | −1.11 |
| 3.60 | 1.77 | −0.59 |
| 3.70 | 1.64 | −0.14 |
| 3.80 | 0.20 | −0.91 |
| 3.90 | −0.49 | −1.29 |
| 4.00 | −0.50 | −1.33 |
| 4.10 | −0.03 | −1.02 |
| 4.20 | 0.65 | −0.41 |
| 4.30 | 0.79 | 0.04 |
| 4.40 | 0.58 | 0.40 |
| 4.50 | 0.41 | 0.82 |
| 4.60 | 0.07 | 1.00 |
| 4.70 | −0.23 | 0.90 |
| 4.80 | −0.35 | 0.66 |
| 4.90 | −0.42 | 0.42 |
| 5.00 | −0.47 | 0.28 |
| 5.10 | −0.21 | 0.42 |
| 5.20 | 0.69 | 0.88 |
| 5.30 | 1.55 | 1.09 |
| 5.40 | 1.39 | 0.74 |
| 5.50 | 0.64 | 0.18 |
| 5.60 | 0.10 | −0.27 |
| 5.70 | −0.34 | −0.62 |
| 5.80 | −0.69 | −0.85 |
| 5.90 | −0.85 | −0.95 |
| 6.00 | −0.85 | −0.93 |
| 6.10 | −0.84 | −0.90 |
| 6.20 | −0.91 | −0.99 |
| 6.30 | −0.97 | −1.05 |
| 6.40 | −0.87 | −0.95 |
| 6.50 | −0.61 | −0.73 |
| 6.60 | −0.22 | −0.39 |
| 6.70 | 0.19 | 0.09 |
| 6.80 | 0.46 | 0.61 |
| 6.90 | 0.49 | 0.99 |
| 7.00 | 0.36 | 1.10 |
| 7.10 | 0.26 | 0.96 |
| 7.20 | 0.25 | 0.74 |
| 7.30 | 0.15 | 0.56 |
| 7.40 | −0.03 | 0.44 |
| 7.50 | −0.11 | 0.32 |
| 7.60 | −0.08 | 0.17 |
| 7.70 | −0.04 | 0.02 |
| 7.80 | 0.03 | −0.07 |
| 7.90 | 0.17 | −0.07 |
| 8.00 | 0.34 | −0.01 |

#### Kinetic energies and isotopes

An atom's kinetic energy K is half of its share of every mode's energy, and its mean force constant is its mass times its mean square angular frequency. K exceeds the classical 3kT/2 by an amount that, when hot, goes as the force constant over the mass, so among one element's sites the stiffest draws the heavy isotopes most. Modes too soft to count elsewhere are given their classical energy here. For a nominal isotope one unit heavier than the element's mean mass m, whether or not it has one, ln β = (K/kT − 3/2)/(m + 1), to first order in the mass. For the first site below at 300 K that is (50.254/25.852 − 1.5)/(19.00 + 1) = 22.20×10⁻³. Between two phases at equilibrium the difference of their 1000 ln β is the vibrational part of the fractionation, per thousand. In the heaviest elements the nucleus's size matters more.

| Element | Atoms | Nearest neighbour (Å) | K at 20 K (meV) | K at 300 K | K at 600 K | Force constant (N/m) | 1000 ln β at 300 K | At 600 K |
| --- | --- | --- | --- | --- | --- | --- | --- | --- |
| F | 1 | 1.710 | 31.124 | 50.254 | 83.963 | 202 | 22.20 | 6.20 |
| F | 1 | 1.843 | 32.160 | 48.835 | 82.895 | 164 | 19.45 | 5.16 |
| F | 1 | 1.847 | 32.360 | 48.880 | 82.914 | 165 | 19.54 | 5.18 |
| F | 1 | 1.698 | 30.583 | 50.235 | 83.974 | 202 | 22.16 | 6.21 |
| F | 1 | 1.704 | 30.614 | 50.093 | 83.872 | 199 | 21.89 | 6.11 |
| F | 1 | 1.714 | 33.710 | 50.761 | 84.147 | 206 | 23.18 | 6.37 |
| F | 1 | 1.846 | 32.906 | 49.229 | 83.113 | 171 | 20.21 | 5.37 |
| F | 1 | 1.683 | 32.571 | 50.712 | 84.197 | 209 | 23.08 | 6.42 |
| F | 1 | 1.697 | 30.976 | 50.181 | 83.917 | 200 | 22.06 | 6.15 |
| F | 1 | 1.843 | 32.677 | 49.130 | 83.061 | 170 | 20.02 | 5.32 |
| F | 1 | 1.841 | 32.211 | 48.833 | 82.893 | 164 | 19.45 | 5.16 |
| F | 1 | 1.701 | 30.943 | 50.089 | 83.855 | 198 | 21.88 | 6.09 |
| F | 1 | 1.709 | 32.575 | 50.643 | 84.156 | 208 | 22.95 | 6.38 |
| F | 1 | 1.681 | 31.623 | 50.891 | 84.398 | 217 | 23.43 | 6.62 |
| F | 1 | 1.687 | 31.565 | 50.780 | 84.316 | 214 | 23.21 | 6.54 |
| F | 1 | 1.715 | 31.846 | 50.196 | 83.897 | 199 | 22.09 | 6.13 |
| F | 1 | 1.715 | 31.212 | 50.042 | 83.824 | 197 | 21.79 | 6.06 |
| F | 1 | 1.681 | 31.638 | 50.904 | 84.406 | 217 | 23.45 | 6.62 |
| F | 1 | 1.687 | 31.841 | 50.801 | 84.319 | 214 | 23.26 | 6.54 |
| F | 1 | 1.709 | 33.510 | 50.742 | 84.150 | 206 | 23.14 | 6.38 |
| F | 1 | 1.847 | 31.522 | 48.603 | 82.778 | 161 | 19.00 | 5.05 |
| F | 1 | 1.731 | 30.911 | 49.693 | 83.574 | 188 | 21.11 | 5.82 |
| F | 1 | 1.955 | 30.278 | 47.836 | 82.333 | 147 | 17.52 | 4.62 |
| F | 1 | 1.844 | 31.594 | 48.621 | 82.786 | 161 | 19.04 | 5.06 |
| F | 1 | 1.702 | 32.391 | 50.556 | 84.087 | 205 | 22.78 | 6.32 |
| F | 1 | 1.951 | 30.594 | 48.024 | 82.440 | 150 | 17.88 | 4.72 |
| F | 1 | 1.409 | 21.392 | 47.944 | 83.037 | 178 | 17.73 | 5.30 |
| F | 1 | 1.409 | 20.306 | 47.798 | 82.962 | 176 | 17.45 | 5.23 |
| F | 1 | 1.708 | 33.072 | 50.653 | 84.114 | 205 | 22.97 | 6.34 |
| F | 1 | 1.691 | 31.963 | 50.215 | 83.899 | 199 | 22.12 | 6.13 |
| F | 1 | 1.712 | 32.456 | 50.591 | 84.122 | 206 | 22.85 | 6.35 |
| F | 1 | 1.845 | 32.124 | 48.774 | 82.859 | 163 | 19.34 | 5.13 |
| F | 1 | 1.690 | 31.272 | 50.015 | 83.791 | 196 | 21.73 | 6.03 |
| F | 1 | 1.704 | 31.697 | 50.569 | 84.150 | 208 | 22.81 | 6.38 |
| F | 1 | 1.700 | 30.557 | 49.999 | 83.806 | 197 | 21.70 | 6.04 |
| F | 1 | 1.683 | 31.370 | 50.845 | 84.371 | 216 | 23.34 | 6.59 |
| F | 1 | 1.702 | 31.588 | 49.979 | 83.730 | 193 | 21.66 | 5.97 |
| F | 1 | 1.720 | 31.576 | 50.052 | 83.808 | 196 | 21.81 | 6.05 |
| F | 1 | 1.699 | 30.865 | 50.097 | 83.863 | 198 | 21.89 | 6.10 |
| F | 1 | 1.681 | 31.656 | 50.989 | 84.458 | 219 | 23.62 | 6.68 |
| V | 1 | 1.681 | 37.823 | 55.049 | 86.844 | 792 | 12.12 | 3.46 |
| V | 1 | 1.687 | 37.645 | 54.811 | 86.690 | 778 | 11.94 | 3.40 |
| V | 1 | 1.698 | 37.287 | 54.344 | 86.360 | 748 | 11.59 | 3.28 |
| V | 1 | 1.681 | 37.830 | 54.999 | 86.814 | 790 | 12.08 | 3.45 |
| Cr | 1 | 1.690 | 37.483 | 54.427 | 86.389 | 765 | 11.42 | 3.22 |
| Cr | 1 | 1.683 | 37.837 | 54.687 | 86.569 | 782 | 11.61 | 3.29 |
| Ge | 1 | 1.708 | 28.818 | 48.210 | 82.698 | 613 | 4.96 | 1.35 |
| Ge | 1 | 1.702 | 28.741 | 48.190 | 82.691 | 612 | 4.94 | 1.35 |

### Limits

As a test, six supercells were drawn from the harmonic phonons' own distribution of displacements, with zero-point motion. This is the rms force that the harmonic constants miss in them, as a share of the whole, at the first of 100, 300 and 600 K where it passes 40%. The test's supercell is smaller than the phonons', and has harmonic constants of its own. A large share need not shift an element's mean frequency much.

| T (K) | All atoms of ordering F1-1 | F | V | Cr | Ge |
| --- | --- | --- | --- | --- | --- |
| 300 | 41% | 48% | 29% | 27% | 24% |

| T (K) | All atoms of ordering F1-10 | F | V | Cr | Ge |
| --- | --- | --- | --- | --- | --- |
| 300 | 43% | 50% | 31% | 27% | 27% |

The motion is harmonic, so the peaks are symmetric. These values have no error bar of their own. With the force constants interpolated between the supercell's own wave vectors, ordering F1-1 has imaginary modes down to 0.26i THz, which are left out of any sum that meets them. At q = (−1/25, 6/25, −9/25) in the conventional cell's reciprocal axes, interpolation gives 0.26i THz, and a supercell that holds that wave vector gives 0.30 THz. So that mode is an artefact of the interpolation. The potential has no spins, so magnetic order, its heat capacity and its coupling to the lattice are left out. With the force constants interpolated between the supercell's own wave vectors, ordering F1-10 has imaginary modes down to 0.32i THz, which are left out of any sum that meets them. At q = (−1/25, 6/25, −9/25) in the conventional cell's reciprocal axes, interpolation gives 0.32i THz, and a supercell that holds that wave vector gives 0.31 THz. So that mode is an artefact of the interpolation. False softness tends to overstate the atoms' thermal motion, and makes other values that hang on the lowest modes less sure. In ordering F1-1 41% of the rms force at 300 K isn't harmonic, so its values at that temperature and above are rough. In ordering F1-10 43% of the rms force at 300 K isn't harmonic, so its values at that temperature and above are rough. No separate long-range electric term is added to the phonons, so the splitting of longitudinal from transverse optical modes is missing at Γ and rough near it.
